# Simulated properties of Cs2KZn6H12Au3N6O30, polymorph S22

The nominal charges in Cs2KZn6H12Au3N6O30 are Cs +1, K +1, Zn +2, H +1, Au +1, N +5 and O -2. A structure search gave the polymorphs and their orderings their names. “The learned potential” is the interatomic potential of that search. Our DFT code, like VASP, is a plane-wave DFT code. These logs supplement a report on the compound, whose other calculations supply the inputs that aren't derived here.

S22, an ordered state, as relaxed in r²SCAN+rVV10 with no U, in fractional coordinates:
P1; a 8.383, b 8.617, c 11.830, α 95.7, β 97.5, γ 116.8
Cs 0.909 0.864 0.470
Cs 0.169 0.556 0.433
K 0.590 0.257 0.648
Zn 0.329 0.477 0.806
Zn 0.141 0.400 0.043
Zn 0.270 0.788 0.936
Zn 0.469 0.276 0.977
Zn 0.520 0.696 0.097
Zn 0.800 0.280 0.169
H 0.725 0.448 0.333
H 0.854 0.829 0.183
H 0.808 0.996 0.756
H 0.966 0.662 0.806
H 0.075 0.237 0.203
H 0.295 0.042 0.083
H 0.286 0.188 0.787
H 0.774 0.557 0.226
H 0.414 0.400 0.162
H 0.247 0.728 0.155
H 0.571 0.792 0.895
H 0.042 0.452 0.860
Au 0.038 0.003 0.920
Au 0.872 0.669 0.005
Au 0.749 0.142 0.924
N 0.476 0.390 0.412
N 0.532 0.639 0.649
N 0.660 0.993 0.278
N 0.183 0.984 0.256
N 0.958 0.233 0.639
N 0.230 0.858 0.686
O 0.791 0.958 0.831
O 0.761 0.711 0.142
O 0.051 0.331 0.180
O 0.001 0.630 0.879
O 0.400 0.293 0.819
O 0.287 0.027 0.999
O 0.331 0.083 0.230
O 0.750 0.122 0.356
O 0.068 0.743 0.671
O 0.104 0.223 0.646
O 0.631 0.397 0.441
O 0.630 0.591 0.707
O 0.810 0.095 0.637
O 0.295 0.927 0.605
O 0.356 0.313 0.467
O 0.572 0.713 0.566
O 0.580 0.838 0.294
O 0.058 0.029 0.251
O 0.650 0.017 0.171
O 0.377 0.609 0.676
O 0.957 0.375 0.633
O 0.155 0.840 0.285
O 0.449 0.463 0.331
O 0.332 0.908 0.786
O 0.271 0.679 0.086
O 0.709 0.317 0.023
O 0.397 0.420 0.083
O 0.800 0.478 0.271
O 0.118 0.395 0.879
O 0.469 0.713 0.926
Cs has 10 O at 2.96–3.55 Å (uncounted ones from 3.57); K has 7 O at 2.74–2.93 Å; Zn has 4 or 5 O at 1.88–2.14 Å; H has 1 O at 0.97–1.01 Å; Au has 2 O at 1.99–2.08 Å; N has 3 O at 1.23–1.30 Å.
By those neighbours, the Cs polyhedra share corners and faces with one another and form chains; no two K share an anion; the Zn polyhedra share corners and edges with one another and form sheets; the H polyhedra share corners with one another and form isolated groups; the Au polyhedra share corners with one another and form isolated groups; no two N share an anion. All the bonds between cations and anions together form a three-dimensional network.

A calculation below may use another cell or other axes, or relax the structure again.

## Charges and bonding of Cs2KZn6H12Au3N6O30 in polymorph S22

It is one ordered structure, in space group P1.

Bader's analysis divides space at the surfaces across which the electron density has no gradient, so that each nucleus has a basin. The basins were found in the density of all electrons, rebuilt from the projector-augmented waves, with the weights of Yu and Trinkle in critic2. The smooth valence density was then added up in them, since a grid can't resolve the cusps at the nuclei.

The cell has 60 atoms, and these vectors in Å, which fix the axes x, y and z and all fractional coordinates: a₁ = (8.3824, -0.0917, -0.0544); a₂ = (-3.7977, 7.7354, -0.0304); a₃ = (-1.4961, -2.0024, 11.5629). The density is that of r²SCAN+rVV10 in VASP at 600 eV, on a 3×3×2 mesh of k-points, and is tabulated on a grid of 144×144×200 points.

```
       N       E                     dE             d eps       ncg     rms          rms(c)
DAV:   1    -0.585090450789E+03   -0.58509E+03   -0.98092E+00  7880   0.262E+01    0.456E+00
DAV:   2    -0.584926005032E+03    0.16445E+00   -0.14881E+00  8368   0.220E+01    0.514E+00
DAV:   3    -0.584938099789E+03   -0.12095E-01   -0.17979E-01  9024   0.312E+00    0.432E+00
DAV:   4    -0.584931043670E+03    0.70561E-02   -0.30925E-02  9040   0.338E+00    0.132E+00
DAV:   5    -0.584928942515E+03    0.21012E-02   -0.26191E-02  9344   0.132E+00    0.518E-01
DAV:   6    -0.584928462941E+03    0.47957E-03   -0.78164E-03  9024   0.953E-01    0.404E-01
DAV:   7    -0.584928465699E+03   -0.27577E-05   -0.17903E-03  8080   0.559E-01    0.257E-01
DAV:   8    -0.584927937476E+03    0.52822E-03   -0.72290E-04  8616   0.717E-01    0.101E-01
DAV:   9    -0.584927899463E+03    0.38013E-04   -0.55045E-04  8336   0.213E-01    0.579E-02
DAV:  10    -0.584927893247E+03    0.62160E-05   -0.65265E-05  4736   0.120E-01
   1 F= -.58492789E+03 E0= -.58492789E+03  d E =-.854995E-96
```

This is critic2's table, with the atoms in order of atomic number. Volumes are in bohr³, each of 0.14818 Å³. The last column has the valence electrons in each basin, and the columns cp, ncp and mult, which label the sites, aren't used. Nor are Pop and Lap, the sums of the whole density and its Laplacian, which the cusps spoil.

```
* Integrated atomic properties
# Integrable properties 1 to 4
# Id   cp   ncp   Name  Z   mult     Volume            Pop             Lap          electrons
  1    1    1      H    1   --   8.96005624E+00  3.37435997E-01  3.38956948E-02  3.35379021E-01
  2    2    2      H    1   --   1.01023214E+01  3.46713811E-01 -4.68931839E-02  3.44319933E-01
  3    3    3      H    1   --   1.07665268E+01  3.42465256E-01 -3.08941101E-02  3.40208714E-01
  4    4    4      H    1   --   1.34292202E+01  3.53233354E-01  3.89755300E-02  3.50880255E-01
  5    5    5      H    1   --   1.29064804E+01  3.57746195E-01  4.43124194E-02  3.55383586E-01
  6    6    6      H    1   --   9.66513340E+00  3.41860952E-01 -1.44799954E-01  3.39495383E-01
  7    7    7      H    1   --   1.54757420E+01  3.82019011E-01 -8.59614782E-02  3.79589507E-01
  8    8    8      H    1   --   1.03352718E+01  3.32122532E-01 -6.82093238E-02  3.29908257E-01
  9    9    9      H    1   --   1.29060400E+01  3.54686309E-01 -2.10153693E-02  3.52274126E-01
  10   10   10     H    1   --   1.52187439E+01  3.68861121E-01  1.20710258E-02  3.66459076E-01
  11   11   11     H    1   --   1.29363973E+01  3.70800321E-01 -2.08497126E-02  3.68476190E-01
  12   12   12     H    1   --   1.09038088E+01  3.58320357E-01  9.47928105E-02  3.56025910E-01
  13   13   13     N    7   --   3.53011863E+01  6.02740279E+00  8.99939456E-02  4.03892216E+00
  14   14   14     N    7   --   3.63948660E+01  6.03389891E+00  3.89245193E-02  4.03078504E+00
  15   15   15     N    7   --   3.83169378E+01  6.04387140E+00  6.96685979E-02  4.04368824E+00
  16   16   16     N    7   --   3.92244282E+01  6.03759312E+00  3.92295621E-02  4.04237278E+00
  17   17   17     N    7   --   3.76884735E+01  6.04388993E+00 -7.29637572E-01  4.04902247E+00
  18   18   18     N    7   --   3.74930809E+01  6.03102451E+00  1.84966203E-02  4.03869849E+00
  19   19   19     O    8   --   9.32719363E+01  9.10908955E+00 -5.40689820E-01  7.07092554E+00
  20   20   20     O    8   --   9.47089923E+01  9.17120510E+00 -1.13917488E+00  7.19593003E+00
  21   21   21     O    8   --   1.10215848E+02  9.26935307E+00  1.67700778E-01  7.27353757E+00
  22   22   22     O    8   --   9.57734860E+01  9.17919789E+00  4.78291298E+00  7.17915283E+00
  23   23   23     O    8   --   1.04214811E+02  9.25016462E+00  4.98466270E-01  7.25736367E+00
  24   24   24     O    8   --   8.83023690E+01  9.19468453E+00 -5.08005756E-01  7.19957330E+00
  25   25   25     O    8   --   1.06287641E+02  8.61401352E+00  1.93856088E-01  6.59826784E+00
  26   26   26     O    8   --   1.23341025E+02  8.53098281E+00 -4.67175417E-02  6.53793707E+00
  27   27   27     O    8   --   1.06191480E+02  8.60302685E+00 -9.37860629E-03  6.58318514E+00
  28   28   28     O    8   --   1.04548003E+02  8.65410178E+00  3.80691938E-01  6.61491515E+00
  29   29   29     O    8   --   1.11923525E+02  8.65644688E+00 -6.90232287E-02  6.63208003E+00
  30   30   30     O    8   --   1.07448345E+02  8.55334968E+00  7.38249997E-01  6.57223563E+00
  31   31   31     O    8   --   1.06704090E+02  8.61690219E+00  6.98835546E-01  6.63482477E+00
  32   32   32     O    8   --   1.23038160E+02  8.58933554E+00  1.30184762E-01  6.59417564E+00
  33   33   33     O    8   --   1.16519328E+02  8.57042753E+00 -5.67982286E-02  6.57985417E+00
  34   34   34     O    8   --   1.06440387E+02  8.55147808E+00 -6.23662069E-02  6.56333359E+00
  35   35   35     O    8   --   1.09819874E+02  8.56467783E+00 -2.74337341E-01  6.56340661E+00
  36   36   36     O    8   --   1.01646197E+02  8.64758796E+00  4.56412455E-01  6.63328368E+00
  37   37   37     O    8   --   9.12088606E+01  8.64802104E+00  2.10607545E-01  6.65968887E+00
  38   38   38     O    8   --   8.69821803E+01  8.63378581E+00 -1.10953962E-01  6.64833302E+00
  39   39   39     O    8   --   1.08004805E+02  8.56282853E+00  9.39260190E-01  6.57734806E+00
  40   40   40     O    8   --   1.14880762E+02  8.61245460E+00  5.65841945E-01  6.59481785E+00
  41   41   41     O    8   --   1.01789208E+02  8.60770505E+00 -5.34779394E-01  6.60825075E+00
  42   42   42     O    8   --   9.06232809E+01  8.63661365E+00  1.34552442E-01  6.63760458E+00
  43   43   43     O    8   --   9.86545149E+01  9.29537846E+00 -4.62592112E+00  7.28373519E+00
  44   44   44     O    8   --   8.87864964E+01  9.08976210E+00  4.88475018E-01  7.10573584E+00
  45   45   45     O    8   --   9.65787078E+01  9.26887755E+00  3.12999371E-01  7.29087812E+00
  46   46   46     O    8   --   1.11769955E+02  9.30347389E+00 -2.78843527E-02  7.31466187E+00
  47   47   47     O    8   --   9.15715333E+01  9.30274653E+00 -1.16436599E+00  7.26876538E+00
  48   48   48     O    8   --   9.45467857E+01  9.26126734E+00  5.90898798E-01  7.27358250E+00
  49   49   49     K    19  --   1.43019038E+02  1.79989555E+01 -1.17418557E+00  8.10831058E+00
  50   50   50     Zn   30  --   6.93748143E+01  2.77312508E+01 -7.30122370E-01  1.06467238E+01
  51   51   51     Zn   30  --   7.24229022E+01  2.74987103E+01  8.98960363E-01  1.06999363E+01
  52   52   52     Zn   30  --   6.83979143E+01  2.78521173E+01 -4.26098961E-01  1.06342908E+01
  53   53   53     Zn   30  --   7.35986683E+01  2.75541935E+01 -9.91019168E-01  1.06911406E+01
  54   54   54     Zn   30  --   6.71198099E+01  2.80969879E+01  5.58325996E+00  1.06274112E+01
  55   55   55     Zn   30  --   7.27747758E+01  2.82224000E+01 -3.35518748E-01  1.06688122E+01
  56   56   56     Cs   55  --   2.33391140E+02  5.28020987E+01  1.75887078E-01  8.08221253E+00
  57   57   57     Cs   55  --   2.40465208E+02  5.24079894E+01  5.38535667E-01  8.07683074E+00
  58   58   58     Au   79  --   1.72406693E+02  7.78257977E+01 -3.83012731E+00  1.85861301E+01
  59   59   59     Au   79  --   1.75290309E+02  7.67616946E+01 -9.83338306E-01  1.85427859E+01
  60   60   60     Au   79  --   1.79832188E+02  7.61722258E+01 -1.77882352E-01  1.86261419E+01
------------------------------------------------------------------------------------------------
  Sum                            5.02191076E+03  8.26937307E+02 -1.36570200E-11  3.78000000E+02
```

critic2 took 18.1 s, reading the grids included, with 16 threads (AMD EPYC).

The basins hold 378.000 of the cell's 378 valence electrons, and fill 744.17 of its 744.17 Å³. An atom's charge is the valence count that the calculation gives it, less the electrons N in its basin. Its radius is that of a sphere of the basin's volume.

| Site | Atoms | Fractional position | Valence | N | Charge (e) | Volume (Å³) | Radius (Å) |
| --- | --- | --- | --- | --- | --- | --- | --- |
| Cs1 | 1 | 0.909 0.864 0.470 | 9 | 8.082 | +0.918 | 34.58 | 2.02 |
| Cs2 | 1 | 0.169 0.556 0.433 | 9 | 8.077 | +0.923 | 35.63 | 2.04 |
| K | 1 | 0.590 0.257 0.648 | 9 | 8.108 | +0.892 | 21.19 | 1.72 |
| Zn1 | 1 | 0.329 0.477 0.806 | 12 | 10.647 | +1.353 | 10.28 | 1.35 |
| Zn2 | 1 | 0.141 0.400 0.043 | 12 | 10.700 | +1.300 | 10.73 | 1.37 |
| Zn3 | 1 | 0.270 0.788 0.936 | 12 | 10.634 | +1.366 | 10.14 | 1.34 |
| Zn4 | 1 | 0.469 0.276 0.977 | 12 | 10.691 | +1.309 | 10.91 | 1.38 |
| Zn5 | 1 | 0.520 0.696 0.097 | 12 | 10.627 | +1.373 | 9.95 | 1.33 |
| Zn6 | 1 | 0.800 0.280 0.169 | 12 | 10.669 | +1.331 | 10.78 | 1.37 |
| H1 | 1 | 0.725 0.448 0.333 | 1 | 0.335 | +0.665 | 1.33 | 0.68 |
| H2 | 1 | 0.854 0.829 0.183 | 1 | 0.344 | +0.656 | 1.50 | 0.71 |
| H3 | 1 | 0.808 0.996 0.756 | 1 | 0.340 | +0.660 | 1.60 | 0.72 |
| H4 | 1 | 0.966 0.662 0.806 | 1 | 0.351 | +0.649 | 1.99 | 0.78 |
| H5 | 1 | 0.075 0.237 0.203 | 1 | 0.355 | +0.645 | 1.91 | 0.77 |
| H6 | 1 | 0.295 0.042 0.083 | 1 | 0.340 | +0.660 | 1.43 | 0.70 |
| H7 | 1 | 0.286 0.188 0.787 | 1 | 0.380 | +0.620 | 2.29 | 0.82 |
| H8 | 1 | 0.774 0.557 0.226 | 1 | 0.330 | +0.670 | 1.53 | 0.72 |
| H9 | 1 | 0.414 0.400 0.162 | 1 | 0.352 | +0.648 | 1.91 | 0.77 |
| H10 | 1 | 0.247 0.728 0.155 | 1 | 0.366 | +0.633 | 2.26 | 0.81 |
| H11 | 1 | 0.571 0.792 0.895 | 1 | 0.368 | +0.631 | 1.92 | 0.77 |
| H12 | 1 | 0.042 0.452 0.860 | 1 | 0.356 | +0.644 | 1.62 | 0.73 |
| Au1 | 1 | 0.038 0.003 0.920 | 19 | 18.586 | +0.414 | 25.55 | 1.83 |
| Au2 | 1 | 0.872 0.669 0.005 | 19 | 18.543 | +0.457 | 25.98 | 1.84 |
| Au3 | 1 | 0.749 0.142 0.924 | 19 | 18.626 | +0.374 | 26.65 | 1.85 |
| N1 | 1 | 0.476 0.390 0.412 | 5 | 4.039 | +0.961 | 5.23 | 1.08 |
| N2 | 1 | 0.532 0.639 0.649 | 5 | 4.031 | +0.969 | 5.39 | 1.09 |
| N3 | 1 | 0.660 0.993 0.278 | 5 | 4.044 | +0.956 | 5.68 | 1.11 |
| N4 | 1 | 0.183 0.984 0.256 | 5 | 4.042 | +0.958 | 5.81 | 1.12 |
| N5 | 1 | 0.958 0.233 0.639 | 5 | 4.049 | +0.951 | 5.58 | 1.10 |
| N6 | 1 | 0.230 0.858 0.686 | 5 | 4.039 | +0.961 | 5.56 | 1.10 |
| O1 | 1 | 0.791 0.958 0.831 | 6 | 7.071 | -1.071 | 13.82 | 1.49 |
| O2 | 1 | 0.761 0.711 0.142 | 6 | 7.196 | -1.196 | 14.03 | 1.50 |
| O3 | 1 | 0.051 0.331 0.180 | 6 | 7.274 | -1.274 | 16.33 | 1.57 |
| O4 | 1 | 0.001 0.630 0.879 | 6 | 7.179 | -1.179 | 14.19 | 1.50 |
| O5 | 1 | 0.400 0.293 0.819 | 6 | 7.257 | -1.257 | 15.44 | 1.54 |
| O6 | 1 | 0.287 0.027 0.999 | 6 | 7.200 | -1.200 | 13.09 | 1.46 |
| O7 | 1 | 0.331 0.083 0.230 | 6 | 6.598 | -0.598 | 15.75 | 1.56 |
| O8 | 1 | 0.750 0.122 0.356 | 6 | 6.538 | -0.538 | 18.28 | 1.63 |
| O9 | 1 | 0.068 0.743 0.671 | 6 | 6.583 | -0.583 | 15.74 | 1.55 |
| O10 | 1 | 0.104 0.223 0.646 | 6 | 6.615 | -0.615 | 15.49 | 1.55 |
| O11 | 1 | 0.631 0.397 0.441 | 6 | 6.632 | -0.632 | 16.59 | 1.58 |
| O12 | 1 | 0.630 0.591 0.707 | 6 | 6.572 | -0.572 | 15.92 | 1.56 |
| O13 | 1 | 0.810 0.095 0.637 | 6 | 6.635 | -0.635 | 15.81 | 1.56 |
| O14 | 1 | 0.295 0.927 0.605 | 6 | 6.594 | -0.594 | 18.23 | 1.63 |
| O15 | 1 | 0.356 0.313 0.467 | 6 | 6.580 | -0.580 | 17.27 | 1.60 |
| O16 | 1 | 0.572 0.713 0.566 | 6 | 6.563 | -0.563 | 15.77 | 1.56 |
| O17 | 1 | 0.580 0.838 0.294 | 6 | 6.563 | -0.563 | 16.27 | 1.57 |
| O18 | 1 | 0.058 0.029 0.251 | 6 | 6.633 | -0.633 | 15.06 | 1.53 |
| O19 | 1 | 0.650 0.017 0.171 | 6 | 6.660 | -0.660 | 13.52 | 1.48 |
| O20 | 1 | 0.377 0.609 0.676 | 6 | 6.648 | -0.648 | 12.89 | 1.45 |
| O21 | 1 | 0.957 0.375 0.633 | 6 | 6.577 | -0.577 | 16.00 | 1.56 |
| O22 | 1 | 0.155 0.840 0.285 | 6 | 6.595 | -0.595 | 17.02 | 1.60 |
| O23 | 1 | 0.449 0.463 0.331 | 6 | 6.608 | -0.608 | 15.08 | 1.53 |
| O24 | 1 | 0.332 0.908 0.786 | 6 | 6.638 | -0.638 | 13.43 | 1.47 |
| O25 | 1 | 0.271 0.679 0.086 | 6 | 7.284 | -1.284 | 14.62 | 1.52 |
| O26 | 1 | 0.710 0.317 0.023 | 6 | 7.106 | -1.106 | 13.16 | 1.46 |
| O27 | 1 | 0.397 0.420 0.083 | 6 | 7.291 | -1.291 | 14.31 | 1.51 |
| O28 | 1 | 0.800 0.478 0.271 | 6 | 7.315 | -1.315 | 16.56 | 1.58 |
| O29 | 1 | 0.118 0.395 0.879 | 6 | 7.269 | -1.269 | 13.57 | 1.48 |
| O30 | 1 | 0.469 0.713 0.926 | 6 | 7.274 | -1.274 | 14.01 | 1.50 |

For an error bar the charges were found again in r²SCAN with lighter settings: 500 eV, a 2×2×1 mesh, a grid of 120×120×180 points and no rVV10.

```
* Integrated atomic properties
# Integrable properties 1 to 4
# Id   cp   ncp   Name  Z   mult     Volume            Pop             Lap          electrons
  1    1    1      H    1   --   8.90240219E+00  3.29238156E-01 -2.36427649E-02  3.27187700E-01
  2    2    2      H    1   --   9.50971774E+00  3.30451406E-01 -7.26712461E-02  3.28009771E-01
  3    3    3      H    1   --   1.10566027E+01  3.39091572E-01 -5.25809612E-02  3.36851092E-01
  4    4    4      H    1   --   1.32523448E+01  3.41055057E-01 -5.23171854E-03  3.38724777E-01
  5    5    5      H    1   --   1.19819675E+01  3.36795483E-01  1.49586849E-01  3.34397113E-01
  6    6    6      H    1   --   1.00327001E+01  3.38969220E-01  8.58559112E-02  3.36616041E-01
  7    7    7      H    1   --   1.46636570E+01  3.59833994E-01  3.41174152E-02  3.57367870E-01
  8    8    8      H    1   --   1.01675566E+01  3.27889445E-01  7.29297607E-03  3.25659074E-01
  9    9    9      H    1   --   1.31104945E+01  3.49483179E-01  1.25559842E-02  3.47098403E-01
  10   10   10     H    1   --   1.50466860E+01  3.57112341E-01  5.17888878E-02  3.54731256E-01
  11   11   11     H    1   --   1.22982584E+01  3.53047657E-01  7.57826142E-02  3.50712806E-01
  12   12   12     H    1   --   1.01705151E+01  3.35021752E-01 -1.52586132E-01  3.32701729E-01
  13   13   13     N    7   --   3.53138109E+01  6.03740697E+00  3.23883210E-01  4.02536738E+00
  14   14   14     N    7   --   3.64627737E+01  6.03289701E+00  1.06285748E-02  4.01535237E+00
  15   15   15     N    7   --   3.81885287E+01  6.08550420E+00  2.08626434E-01  4.03258418E+00
  16   16   16     N    7   --   3.90239179E+01  6.10995513E+00  7.41866532E-01  4.03019440E+00
  17   17   17     N    7   --   3.74973200E+01  6.16119107E+00 -3.15681574E+00  4.03711279E+00
  18   18   18     N    7   --   3.75809825E+01  6.01553871E+00 -1.64119956E-01  4.02950605E+00
  19   19   19     O    8   --   9.30694189E+01  9.09338249E+00 -3.20898146E+00  7.07518382E+00
  20   20   20     O    8   --   9.51752366E+01  9.18469644E+00 -3.73456586E-01  7.21295094E+00
  21   21   21     O    8   --   1.11140707E+02  9.26660193E+00 -9.75760920E-01  7.29438188E+00
  22   22   22     O    8   --   9.59690019E+01  9.18119142E+00 -9.76487386E-01  7.19287357E+00
  23   23   23     O    8   --   1.05108543E+02  9.28239078E+00 -1.00131951E-01  7.27998754E+00
  24   24   24     O    8   --   8.80012505E+01  9.18299316E+00 -2.53963431E-01  7.20329238E+00
  25   25   25     O    8   --   1.06243917E+02  8.59384217E+00 -1.05694980E+00  6.60367566E+00
  26   26   26     O    8   --   1.23784684E+02  8.55184926E+00  2.01105298E-01  6.54307056E+00
  27   27   27     O    8   --   1.06270907E+02  8.62200072E+00  2.45956570E-01  6.58870210E+00
  28   28   28     O    8   --   1.04666849E+02  8.58717328E+00  6.59744561E-01  6.61922274E+00
  29   29   29     O    8   --   1.11935506E+02  8.62168935E+00 -5.23606755E-02  6.63629047E+00
  30   30   30     O    8   --   1.07408562E+02  8.56131764E+00  1.51359366E+00  6.57894517E+00
  31   31   31     O    8   --   1.07004006E+02  8.61091826E+00  9.33097594E-01  6.63919556E+00
  32   32   32     O    8   --   1.23316368E+02  8.58752663E+00  4.45128671E-02  6.59782768E+00
  33   33   33     O    8   --   1.16243495E+02  8.57081200E+00  3.26892356E-03  6.58437352E+00
  34   34   34     O    8   --   1.06448639E+02  8.55976650E+00  8.60083470E-04  6.57008096E+00
  35   35   35     O    8   --   1.09815603E+02  8.57370030E+00  5.12616831E-01  6.56875868E+00
  36   36   36     O    8   --   1.01569262E+02  8.61218469E+00 -1.70298196E-01  6.63693383E+00
  37   37   37     O    8   --   9.12185153E+01  8.74828630E+00  4.69544442E-01  6.66116416E+00
  38   38   38     O    8   --   8.71315343E+01  8.66780230E+00 -3.22909793E-01  6.65140820E+00
  39   39   39     O    8   --   1.08065669E+02  8.64565700E+00  1.38850668E+00  6.58227358E+00
  40   40   40     O    8   --   1.14984082E+02  8.58404405E+00 -6.90597324E-01  6.59828662E+00
  41   41   41     O    8   --   1.01938365E+02  8.57523487E+00 -5.65835151E-01  6.61440319E+00
  42   42   42     O    8   --   9.09196596E+01  8.64419766E+00  3.37952241E-01  6.64102071E+00
  43   43   43     O    8   --   9.89210970E+01  9.25819381E+00  1.63074738E+00  7.29612295E+00
  44   44   44     O    8   --   8.85662149E+01  9.18796437E+00  5.41524895E+00  7.10526140E+00
  45   45   45     O    8   --   9.63446414E+01  9.27613467E+00  7.85608521E-02  7.29631650E+00
  46   46   46     O    8   --   1.11990964E+02  9.33338701E+00  1.27873300E-01  7.32704567E+00
  47   47   47     O    8   --   9.23781940E+01  9.30644607E+00 -2.63347443E-01  7.29241771E+00
  48   48   48     O    8   --   9.52518390E+01  9.25869671E+00 -1.38898035E+00  7.29254035E+00
  49   49   49     K    19  --   1.43054524E+02  1.80991735E+01  2.89619027E-01  8.10814430E+00
  50   50   50     Zn   30  --   6.93578891E+01  2.79496290E+01 -1.59460681E+00  1.06462283E+01
  51   51   51     Zn   30  --   7.24508351E+01  2.95940283E+01 -9.97185060E-01  1.07000304E+01
  52   52   52     Zn   30  --   6.82001295E+01  2.72261498E+01  9.48880412E-01  1.06313160E+01
  53   53   53     Zn   30  --   7.34235428E+01  3.16240200E+01 -4.49295586E+00  1.06901300E+01
  54   54   54     Zn   30  --   6.70627220E+01  2.73648157E+01 -1.55885963E+00  1.06262830E+01
  55   55   55     Zn   30  --   7.29043884E+01  2.74272458E+01 -3.66319977E-02  1.06689912E+01
  56   56   56     Cs   55  --   2.33456575E+02  5.21034761E+01  9.39299760E-02  8.08193516E+00
  57   57   57     Cs   55  --   2.40485694E+02  5.24179096E+01  2.56303187E-01  8.07625299E+00
  58   58   58     Au   79  --   1.71758524E+02  7.26771208E+01  6.30722501E+00  1.85819318E+01
  59   59   59     Au   79  --   1.75021992E+02  7.42109764E+01  2.07319660E+00  1.85402107E+01
  60   60   60     Au   79  --   1.79590979E+02  7.87995424E+01 -2.52638148E+00  1.86243672E+01
------------------------------------------------------------------------------------------------
  Sum                            5.02191076E+03  8.25764652E+02 -4.97824004E-12  3.78000004E+02
```

critic2 took 14.6 s, reading the grids included, with 16 threads (AMD EPYC).

Then they were found with those settings in the hybrid HSE06.

```
       N       E                     dE             d eps       ncg     rms          rms(c)
DAV:   1    -0.392958815990E+03   -0.39296E+03   -0.43574E+00  2988   0.485E+01    0.160E+01
DAV:   2    -0.393126396317E+03   -0.16758E+00   -0.14532E+00  2932   0.670E+00    0.159E+01
DAV:   3    -0.393128451728E+03   -0.20554E-02   -0.10938E-01  3064   0.310E+00    0.131E+01
DAV:   4    -0.393127254971E+03    0.11968E-02   -0.23655E-02  2768   0.155E+00    0.102E+01
DAV:   5    -0.393126770651E+03    0.48432E-03   -0.46377E-03  1456   0.620E-01    0.766E+00
DAV:   6    -0.393126407950E+03    0.36270E-03   -0.15892E-03  1036   0.316E-01    0.584E+00
DAV:   7    -0.393126229966E+03    0.17798E-03   -0.10906E-03  1008   0.250E-01    0.443E+00
DAV:   8    -0.393126145766E+03    0.84200E-04   -0.71336E-04   972   0.301E-01    0.340E+00
DAV:   9    -0.393126143352E+03    0.24138E-05   -0.76121E-04   928   0.220E-01    0.261E+00
DAV:  10    -0.393126155174E+03   -0.11821E-04   -0.50300E-04   912   0.310E-01    0.200E+00
DAV:  11    -0.393126186076E+03   -0.30902E-04   -0.48596E-04   912   0.173E-01    0.155E+00
DAV:  12    -0.393126217039E+03   -0.30963E-04   -0.37483E-04   912   0.261E-01    0.120E+00
DAV:  13    -0.393126240384E+03   -0.23345E-04   -0.26290E-04   904   0.161E-01    0.933E-01
DAV:  14    -0.393126264484E+03   -0.24100E-04   -0.23797E-04   880   0.172E-01
   1 F= -.39312626E+03 E0= -.39312626E+03  d E =-.916755E-22
```

```
* Integrated atomic properties
# Integrable properties 1 to 4
# Id   cp   ncp   Name  Z   mult     Volume            Pop             Lap          electrons
  1    1    1      H    1   --   8.64026155E+00  3.21819653E-01 -2.86958370E-02  3.19790462E-01
  2    2    2      H    1   --   9.35092863E+00  3.27412239E-01 -7.51042594E-02  3.25020670E-01
  3    3    3      H    1   --   1.08636141E+01  3.35554361E-01 -5.10616206E-02  3.33314223E-01
  4    4    4      H    1   --   1.31248729E+01  3.39726818E-01  1.11282122E-03  3.37383399E-01
  5    5    5      H    1   --   1.18594097E+01  3.35162843E-01  1.44462702E-01  3.32822586E-01
  6    6    6      H    1   --   9.85004895E+00  3.34821678E-01  9.10566266E-02  3.32512703E-01
  7    7    7      H    1   --   1.45578487E+01  3.57819026E-01  2.10980265E-02  3.55364837E-01
  8    8    8      H    1   --   9.95902738E+00  3.22939653E-01  9.53287822E-04  3.20755978E-01
  9    9    9      H    1   --   1.30053851E+01  3.47765812E-01  2.26338672E-02  3.45426186E-01
  10   10   10     H    1   --   1.48897235E+01  3.55063639E-01  4.91069447E-02  3.52738263E-01
  11   11   11     H    1   --   1.21558048E+01  3.50505574E-01  3.78711530E-02  3.48187394E-01
  12   12   12     H    1   --   9.98682236E+00  3.30953658E-01 -1.33375213E-01  3.28637932E-01
  13   13   13     N    7   --   3.50193393E+01  6.02748122E+00  3.24984990E-01  4.01541835E+00
  14   14   14     N    7   --   3.61459586E+01  6.02195482E+00  4.61021321E-03  4.00431440E+00
  15   15   15     N    7   --   3.78207345E+01  6.07355453E+00  2.39709827E-01  4.02085776E+00
  16   16   16     N    7   --   3.86736026E+01  6.09896115E+00  6.75608419E-01  4.01944510E+00
  17   17   17     N    7   --   3.71379440E+01  6.14961785E+00 -3.01952336E+00  4.02545721E+00
  18   18   18     N    7   --   3.72850724E+01  6.00415389E+00 -1.45444654E-01  4.01805176E+00
  19   19   19     O    8   --   9.38379433E+01  9.11623697E+00 -2.86355794E+00  7.09759730E+00
  20   20   20     O    8   --   9.57809941E+01  9.20101650E+00 -3.21299256E-01  7.22944868E+00
  21   21   21     O    8   --   1.11685430E+02  9.27528895E+00 -9.45574048E-01  7.30347818E+00
  22   22   22     O    8   --   9.66289653E+01  9.19793022E+00 -1.30941357E+00  7.20936586E+00
  23   23   23     O    8   --   1.05603307E+02  9.29180689E+00 -8.63374019E-02  7.28908394E+00
  24   24   24     O    8   --   8.87155338E+01  9.19955531E+00 -3.03208854E-01  7.21991851E+00
  25   25   25     O    8   --   1.06588070E+02  8.59965311E+00 -1.07117689E+00  6.61001869E+00
  26   26   26     O    8   --   1.24282337E+02  8.55643245E+00  2.17918028E-01  6.54784515E+00
  27   27   27     O    8   --   1.06808395E+02  8.62807727E+00  2.73758107E-01  6.59426950E+00
  28   28   28     O    8   --   1.05089072E+02  8.59447965E+00  5.99166924E-01  6.62586499E+00
  29   29   29     O    8   --   1.12223057E+02  8.63076262E+00 -3.25960655E-02  6.64488746E+00
  30   30   30     O    8   --   1.07718491E+02  8.56615303E+00  1.51526027E+00  6.58324870E+00
  31   31   31     O    8   --   1.07230972E+02  8.61794159E+00  5.04582973E-01  6.64544094E+00
  32   32   32     O    8   --   1.23752942E+02  8.59315488E+00  1.38659877E-02  6.60269614E+00
  33   33   33     O    8   --   1.16395470E+02  8.57576463E+00  5.68208332E-02  6.58890382E+00
  34   34   34     O    8   --   1.06586296E+02  8.56351824E+00 -4.20645627E-03  6.57314889E+00
  35   35   35     O    8   --   1.10340781E+02  8.58000763E+00  5.24189519E-01  6.57527687E+00
  36   36   36     O    8   --   1.02024321E+02  8.62023486E+00 -1.69556123E-01  6.64534500E+00
  37   37   37     O    8   --   9.19409399E+01  8.75823767E+00  5.04504538E-01  6.67159391E+00
  38   38   38     O    8   --   8.74606247E+01  8.67673753E+00 -3.35179371E-01  6.65978767E+00
  39   39   39     O    8   --   1.08307510E+02  8.65082371E+00  1.28855405E+00  6.58673766E+00
  40   40   40     O    8   --   1.15443289E+02  8.58994471E+00 -6.82605211E-01  6.60447238E+00
  41   41   41     O    8   --   1.02231217E+02  8.58036041E+00 -6.08926862E-01  6.61941012E+00
  42   42   42     O    8   --   9.14080067E+01  8.65300350E+00  1.75370687E-01  6.64948684E+00
  43   43   43     O    8   --   9.94855956E+01  9.26879112E+00  1.45831475E+00  7.30712324E+00
  44   44   44     O    8   --   8.95218638E+01  9.21115759E+00  4.86629173E+00  7.12832914E+00
  45   45   45     O    8   --   9.69537221E+01  9.28523525E+00  3.39794582E-01  7.30576958E+00
  46   46   46     O    8   --   1.12512243E+02  9.34280436E+00  1.38187314E-01  7.33686695E+00
  47   47   47     O    8   --   9.29966909E+01  9.32093587E+00 -6.77004653E-01  7.30672539E+00
  48   48   48     O    8   --   9.59792439E+01  9.27023531E+00 -1.29580605E+00  7.30418894E+00
  49   49   49     K    19  --   1.43292339E+02  1.80960419E+01  2.65566562E-01  8.10436869E+00
  50   50   50     Zn   30  --   6.83255002E+01  2.79335049E+01 -1.58097653E+00  1.06303167E+01
  51   51   51     Zn   30  --   7.13872469E+01  2.95759822E+01 -4.56736931E-01  1.06824801E+01
  52   52   52     Zn   30  --   6.71755892E+01  2.72073003E+01  9.17044150E-01  1.06128167E+01
  53   53   53     Zn   30  --   7.22918437E+01  3.16087259E+01 -4.11504846E+00  1.06752649E+01
  54   54   54     Zn   30  --   6.60417055E+01  2.73473020E+01 -1.60146607E+00  1.06092474E+01
  55   55   55     Zn   30  --   7.17106741E+01  2.74122724E+01 -4.29470458E-02  1.06545907E+01
  56   56   56     Cs   55  --   2.32669997E+02  5.20975652E+01  1.18712828E-01  8.07524878E+00
  57   57   57     Cs   55  --   2.39803770E+02  5.24125855E+01  2.10039333E-01  8.07025675E+00
  58   58   58     Au   79  --   1.70765420E+02  7.26537872E+01  6.38129530E+00  1.85593635E+01
  59   59   59     Au   79  --   1.73987575E+02  7.41906396E+01  1.52661710E+00  1.85209936E+01
  60   60   60     Au   79  --   1.78599381E+02  7.87772923E+01 -1.55223572E+00  1.86032266E+01
------------------------------------------------------------------------------------------------
  Sum                            5.02191076E+03  8.25764550E+02  2.15205631E-12  3.78000004E+02
```

The error bar is the root of the sum of the squares of the two changes in each element's mean. It covers the settings and the choice between these two functionals, and not the choice of how to divide space.

| Element | First run (e) | Lighter settings (e) | HSE06 (e) | ± |
| --- | --- | --- | --- | --- |
| Cs | +0.920 | +0.921 | +0.927 | 0.006 |
| K | +0.892 | +0.892 | +0.896 | 0.004 |
| Zn | +1.339 | +1.340 | +1.356 | 0.016 |
| H | +0.648 | +0.661 | +0.664 | 0.013 |
| Au | +0.415 | +0.418 | +0.439 | 0.021 |
| N | +0.959 | +0.972 | +0.983 | 0.017 |
| O | -0.852 | -0.859 | -0.869 | 0.012 |

Hirshfeld's rule divides space otherwise. It shares the density at each point among the atoms in proportion to their free, neutral densities, and usually gives smaller charges. Here it was applied to the smooth valence density of the first run.

```
* Integrated atomic properties
# Integrable properties 1 to 4
# Id   cp   ncp   Name  Z   mult     Volume            Pop             Lap          electrons
  1    1    1      H    1   --   3.57389982E+01  9.08176064E-01  1.93864139E+00  9.04215015E-01
  2    2    2      H    1   --   3.51704767E+01  9.25455704E-01  1.86757881E+00  9.21049632E-01
  3    3    3      H    1   --   3.83750237E+01  9.15565974E-01  1.90796513E+00  9.11361425E-01
  4    4    4      H    1   --   3.98391941E+01  9.02291337E-01  1.81066858E+00  8.98079096E-01
  5    5    5      H    1   --   4.11373950E+01  9.12304816E-01  1.82144196E+00  9.07959278E-01
  6    6    6      H    1   --   3.40588326E+01  9.21989332E-01  1.89433954E+00  9.17460820E-01
  7    7    7      H    1   --   3.81071024E+01  9.08977182E-01  1.71669243E+00  9.04392203E-01
  8    8    8      H    1   --   3.57440944E+01  8.92984123E-01  1.82610134E+00  8.89016197E-01
  9    9    9      H    1   --   3.72728951E+01  8.96952050E-01  1.77258341E+00  8.92532697E-01
  10   10   10     H    1   --   4.27552883E+01  9.01118145E-01  1.73734646E+00  8.96857745E-01
  11   11   11     H    1   --   3.70274441E+01  9.13689584E-01  1.79566413E+00  9.09267526E-01
  12   12   12     H    1   --   3.28716125E+01  9.29439849E-01  1.87097380E+00  9.24808121E-01
  13   13   13     N    7   --   5.83675321E+01  6.72263714E+00  2.04205802E+00  4.74027429E+00
  14   14   14     N    7   --   5.78435648E+01  6.72467213E+00  2.01848459E+00  4.72754401E+00
  15   15   15     N    7   --   6.10665714E+01  6.72384150E+00  1.98326696E+00  4.72929466E+00
  16   16   16     N    7   --   6.09868716E+01  6.72302688E+00  1.99507238E+00  4.73376842E+00
  17   17   17     N    7   --   5.89792075E+01  6.72928519E+00  1.98751615E+00  4.74042933E+00
  18   18   18     N    7   --   5.90295519E+01  6.72145888E+00  2.00805541E+00  4.73512767E+00
  19   19   19     O    8   --   6.20687024E+01  8.28439437E+00 -2.41311489E+00  6.24468052E+00
  20   20   20     O    8   --   5.87259153E+01  8.23377149E+00 -2.67715869E+00  6.25770516E+00
  21   21   21     O    8   --   6.51574634E+01  8.30849147E+00 -2.63065100E+00  6.31206371E+00
  22   22   22     O    8   --   5.93608280E+01  8.25762254E+00 -2.70131915E+00  6.25689879E+00
  23   23   23     O    8   --   6.44639563E+01  8.30094485E+00 -2.58941093E+00  6.30758936E+00
  24   24   24     O    8   --   5.59191920E+01  8.25232516E+00 -2.63542385E+00  6.25560091E+00
  25   25   25     O    8   --   7.85008391E+01  8.19942968E+00 -1.42369569E+00  6.18212901E+00
  26   26   26     O    8   --   8.81283064E+01  8.14078123E+00 -1.29130237E+00  6.14554609E+00
  27   27   27     O    8   --   7.83829490E+01  8.19174280E+00 -1.41346123E+00  6.17000929E+00
  28   28   28     O    8   --   7.57884340E+01  8.22728571E+00 -1.44136601E+00  6.18615627E+00
  29   29   29     O    8   --   7.90951230E+01  8.19344746E+00 -1.59640275E+00  6.16797760E+00
  30   30   30     O    8   --   7.98342966E+01  8.16014246E+00 -1.30634708E+00  6.17697626E+00
  31   31   31     O    8   --   7.66359483E+01  8.17314753E+00 -1.52754006E+00  6.18966609E+00
  32   32   32     O    8   --   8.60159991E+01  8.19366102E+00 -1.34011344E+00  6.19660300E+00
  33   33   33     O    8   --   8.48577866E+01  8.18843228E+00 -1.27185925E+00  6.19594128E+00
  34   34   34     O    8   --   8.04390216E+01  8.17204393E+00 -1.28428384E+00  6.18157272E+00
  35   35   35     O    8   --   8.03389518E+01  8.15439698E+00 -1.36480055E+00  6.15089588E+00
  36   36   36     O    8   --   7.33300167E+01  8.18464083E+00 -1.61174428E+00  6.16902422E+00
  37   37   37     O    8   --   6.69611336E+01  8.15546670E+00 -1.53678141E+00  6.16474323E+00
  38   38   38     O    8   --   6.65311954E+01  8.16289179E+00 -1.45908251E+00  6.17506777E+00
  39   39   39     O    8   --   8.04744422E+01  8.17659672E+00 -1.29284785E+00  6.18919280E+00
  40   40   40     O    8   --   8.12142252E+01  8.20565727E+00 -1.38627390E+00  6.18616568E+00
  41   41   41     O    8   --   7.52348595E+01  8.18943375E+00 -1.43565885E+00  6.18822424E+00
  42   42   42     O    8   --   6.80277442E+01  8.17731228E+00 -1.47398605E+00  6.17602119E+00
  43   43   43     O    8   --   5.83681094E+01  8.30626254E+00 -2.78889951E+00  6.29381051E+00
  44   44   44     O    8   --   5.75491604E+01  8.33296361E+00 -1.69910950E+00  6.34557203E+00
  45   45   45     O    8   --   5.71209781E+01  8.26178045E+00 -2.80437009E+00  6.28270517E+00
  46   46   46     O    8   --   6.59779273E+01  8.21827018E+00 -3.35118042E+00  6.23068728E+00
  47   47   47     O    8   --   5.85045169E+01  8.35551740E+00 -2.58438561E+00  6.32086748E+00
  48   48   48     O    8   --   5.73743077E+01  8.27591556E+00 -2.77351556E+00  6.28722847E+00
  49   49   49     K    19  --   2.43024912E+02  1.86541596E+01  2.46026338E+00  8.76024551E+00
  50   50   50     Zn   30  --   1.14041852E+02  2.86523189E+01  2.35719073E+00  1.15729451E+01
  51   51   51     Zn   30  --   1.14628409E+02  2.83920108E+01  2.08768607E+00  1.15976220E+01
  52   52   52     Zn   30  --   1.09623038E+02  2.87850707E+01  2.42903722E+00  1.15719939E+01
  53   53   53     Zn   30  --   1.19099084E+02  2.84721517E+01  2.14302559E+00  1.16136288E+01
  54   54   54     Zn   30  --   1.13712990E+02  2.90372317E+01  2.43666593E+00  1.15723304E+01
  55   55   55     Zn   30  --   1.22920671E+02  2.91472949E+01  2.23357621E+00  1.15983826E+01
  56   56   56     Cs   55  --   3.20508468E+02  5.34499137E+01  2.70437451E+00  8.72941877E+00
  57   57   57     Cs   55  --   3.25174681E+02  5.30537294E+01  2.71700123E+00  8.72134908E+00
  58   58   58     Au   79  --   1.68662614E+02  7.80298689E+01  5.01528882E-01  1.87935766E+01
  59   59   59     Au   79  --   1.73530435E+02  7.70076566E+01  6.36065867E-01  1.87923214E+01
  60   60   60     Au   79  --   1.72229624E+02  7.63472644E+01  4.05220216E-01  1.88054258E+01
------------------------------------------------------------------------------------------------
  Sum                            5.02191076E+03  8.26937307E+02 -2.00158334E-10  3.78000000E+02
```

critic2 took 48.6 s, reading the grids included, with 16 threads (AMD EPYC).

| Element | Valence | Mean N | Hirshfeld charge (e) | Bader charge (e) |
| --- | --- | --- | --- | --- |
| Cs | 9 | 8.725 | +0.275 | +0.920 |
| K | 9 | 8.760 | +0.240 | +0.892 |
| Zn | 12 | 11.588 | +0.412 | +1.339 |
| H | 1 | 0.906 | +0.094 | +0.648 |
| Au | 19 | 18.797 | +0.203 | +0.415 |
| N | 5 | 4.734 | +0.266 | +0.959 |
| O | 6 | 6.220 | -0.220 | -0.852 |

The nominal charges are oxidation states that were assumed with the composition, and not calculated, so they need not be this structure's. Against them the mean Bader charges are Cs +0.92 for +1 (92%), K +0.89 for +1 (89%), Zn +1.34 for +2 (67%), H +0.65 for +1 (65%), Au +0.42 for +1 (42%), N +0.96 for +5 (19%) and O -0.85 for -2 (43%).

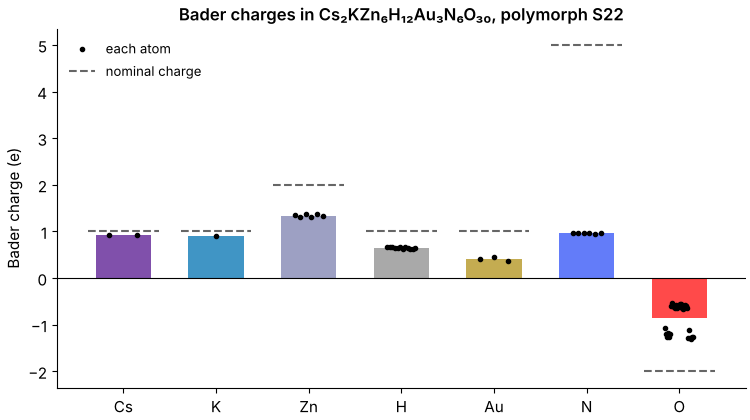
The Bader charge of each atom (dots) and each element's mean (bars), with the assumed nominal charges (dashed).

Neighbours are pairs with no third atom in the sphere that they span, and within 1.2 times either atom's nearest distance, with each distance scaled by the two covalent radii. A contact with under a fifth of the density of the densest one between the same elements is left out, as is one whose line dips twice. Along each pair's straight line the density of all electrons was interpolated, and its least value found. That lies close to the bond critical point of an unbent bond. It is low where closed shells touch, and higher where electrons are shared. Its place divides the distance into two radii.

| Pair | Distance (Å) | In the cell | Least density (e/Å³) | First radius (Å) | Second radius (Å) |
| --- | --- | --- | --- | --- | --- |
| N3–O8 | 1.229 | 1 | 3.467 | 0.58 | 0.65 |
| N2–O16 | 1.231 | 1 | 3.457 | 0.58 | 0.65 |
| N2–O12 | 1.236 | 1 | 3.410 | 0.58 | 0.66 |
| N1–O15 | 1.242 | 1 | 3.365 | 0.58 | 0.66 |
| N5–O21 | 1.242 | 1 | 3.371 | 0.58 | 0.66 |
| N3–O17 | 1.243 | 1 | 3.357 | 0.60 | 0.65 |
| N6–O9 | 1.245 | 1 | 3.339 | 0.59 | 0.66 |
| N4–O22 | 1.246 | 1 | 3.335 | 0.59 | 0.66 |
| N6–O14 | 1.246 | 1 | 3.330 | 0.60 | 0.65 |
| N1–O23 | 1.249 | 1 | 3.305 | 0.60 | 0.65 |
| N4–O7 | 1.251 | 1 | 3.293 | 0.59 | 0.66 |
| N5–O10 | 1.256 | 1 | 3.256 | 0.59 | 0.67 |
| N5–O13 | 1.266 | 1 | 3.171 | 0.61 | 0.66 |
| N4–O18 | 1.268 | 1 | 3.159 | 0.60 | 0.67 |
| N1–O11 | 1.270 | 1 | 3.149 | 0.60 | 0.67 |
| N6–O24 | 1.270 | 1 | 3.134 | 0.60 | 0.67 |
| N2–O20 | 1.294 | 1 | 2.965 | 0.61 | 0.69 |
| N3–O19 | 1.296 | 1 | 2.954 | 0.61 | 0.69 |
| H7–O5 | 0.968 | 1 | 2.446 | 0.19 | 0.77 |
| H10–O25 | 0.970 | 1 | 2.413 | 0.18 | 0.79 |
| H4–O4 | 0.973 | 1 | 2.399 | 0.18 | 0.79 |
| H11–O30 | 0.974 | 1 | 2.377 | 0.19 | 0.79 |
| H5–O3 | 0.975 | 1 | 2.368 | 0.19 | 0.79 |
| H9–O27 | 0.975 | 1 | 2.381 | 0.19 | 0.79 |
| H2–O2 | 0.979 | 1 | 2.358 | 0.19 | 0.79 |
| H12–O29 | 0.982 | 1 | 2.318 | 0.19 | 0.80 |
| H6–O6 | 0.984 | 1 | 2.315 | 0.19 | 0.80 |
| H3–O1 | 0.987 | 1 | 2.295 | 0.19 | 0.80 |
| H8–O28 | 0.991 | 1 | 2.242 | 0.19 | 0.80 |
| H1–O28 | 1.006 | 1 | 2.121 | 0.19 | 0.81 |
| Au3–O26 | 1.985 | 1 | 0.913 | 1.05 | 0.93 |
| Au3–O1 | 2.030 | 1 | 0.805 | 1.08 | 0.95 |
| Au1–O1 | 2.037 | 1 | 0.799 | 1.08 | 0.96 |
| Au2–O4 | 2.043 | 1 | 0.778 | 1.08 | 0.96 |
| Au2–O2 | 2.053 | 1 | 0.759 | 1.09 | 0.96 |
| Au1–O6 | 2.079 | 1 | 0.713 | 1.10 | 0.98 |
| Zn4–O26 | 1.878 | 1 | 0.749 | 0.92 | 0.96 |
| Zn6–O26 | 1.901 | 1 | 0.713 | 0.93 | 0.97 |
| Zn2–O29 | 1.914 | 1 | 0.695 | 0.94 | 0.98 |
| Zn2–O3 | 1.917 | 1 | 0.684 | 0.94 | 0.98 |
| Zn4–O5 | 1.927 | 1 | 0.668 | 0.94 | 0.98 |
| Zn6–O3 | 1.933 | 1 | 0.656 | 0.95 | 0.99 |
| Zn1–O29 | 1.942 | 1 | 0.640 | 0.95 | 0.99 |
| Zn1–O5 | 1.942 | 1 | 0.648 | 0.95 | 0.99 |
| Zn5–O2 | 1.960 | 1 | 0.616 | 0.96 | 1.00 |
| Zn1–O20 | 1.975 | 1 | 0.593 | 0.95 | 1.03 |
| Zn6–O28 | 1.987 | 1 | 0.568 | 0.97 | 1.01 |
| Zn4–O27 | 2.005 | 1 | 0.551 | 0.98 | 1.02 |
| Zn5–O25 | 2.013 | 1 | 0.547 | 0.97 | 1.05 |
| Zn3–O4 | 2.014 | 1 | 0.548 | 0.97 | 1.05 |
| Zn5–O30 | 2.039 | 1 | 0.508 | 0.98 | 1.06 |
| Zn6–O19 | 2.042 | 1 | 0.503 | 0.98 | 1.06 |
| Zn3–O30 | 2.055 | 1 | 0.494 | 0.99 | 1.07 |
| Zn3–O6 | 2.056 | 1 | 0.487 | 0.99 | 1.07 |
| Zn2–O27 | 2.057 | 1 | 0.489 | 0.99 | 1.07 |
| Zn4–O6 | 2.058 | 1 | 0.485 | 0.99 | 1.07 |
| Zn1–O30 | 2.089 | 1 | 0.455 | 1.00 | 1.09 |
| Zn3–O25 | 2.092 | 1 | 0.450 | 1.00 | 1.09 |
| Zn5–O27 | 2.102 | 1 | 0.444 | 1.01 | 1.09 |
| Zn2–O25 | 2.118 | 1 | 0.423 | 1.02 | 1.10 |
| Zn3–O24 | 2.141 | 1 | 0.386 | 1.05 | 1.09 |
| Au1–Au2 | 2.921 | 1 | 0.261 | 1.46 | 1.46 |
| Zn2–Au3 | 3.050 | 1 | 0.132 | 1.37 | 1.68 |
| K–O14 | 2.739 | 1 | 0.105 | 1.40 | 1.34 |
| K–O12 | 2.747 | 1 | 0.096 | 1.40 | 1.35 |
| K–O13 | 2.783 | 1 | 0.102 | 1.42 | 1.36 |
| K–O5 | 2.809 | 1 | 0.096 | 1.43 | 1.38 |
| K–O21 | 2.809 | 1 | 0.096 | 1.43 | 1.38 |
| K–O11 | 2.833 | 1 | 0.088 | 1.44 | 1.39 |
| K–O15 | 2.930 | 1 | 0.073 | 1.47 | 1.47 |
| Cs1–O16 | 2.965 | 1 | 0.113 | 1.63 | 1.33 |
| Cs2–O20 | 3.036 | 1 | 0.105 | 1.67 | 1.37 |
| Cs1–O9 | 3.061 | 1 | 0.102 | 1.68 | 1.38 |
| Cs1–O13 | 3.112 | 1 | 0.091 | 1.71 | 1.40 |
| Cs2–O16 | 3.124 | 1 | 0.088 | 1.72 | 1.41 |
| Cs1–O10 | 3.135 | 1 | 0.087 | 1.72 | 1.41 |
| Cs1–O17 | 3.142 | 1 | 0.085 | 1.73 | 1.41 |
| Cs2–O23 | 3.143 | 1 | 0.085 | 1.73 | 1.41 |
| Cs2–O15 | 3.151 | 1 | 0.085 | 1.73 | 1.42 |
| Cs2–O28 | 3.162 | 1 | 0.083 | 1.74 | 1.42 |
| Cs2–O3 | 3.167 | 1 | 0.084 | 1.74 | 1.43 |
| Cs1–O14 | 3.189 | 1 | 0.080 | 1.75 | 1.44 |
| Cs2–O22 | 3.190 | 1 | 0.062 | 1.79 | 1.40 |
| Cs1–O18 | 3.207 | 1 | 0.077 | 1.76 | 1.44 |
| Cs2–O21 | 3.239 | 1 | 0.067 | 1.78 | 1.46 |
| Cs2–O14 | 3.252 | 1 | 0.067 | 1.79 | 1.46 |
| Cs1–O22 | 3.253 | 1 | 0.070 | 1.79 | 1.46 |
| Cs1–H1 | 3.326 | 1 | 0.033 | 2.00 | 1.33 |
| K–Au3 | 3.761 | 1 | 0.029 | 1.69 | 2.07 |
| Cs1–Cs2 | 4.149 | 1 | 0.024 | 2.07 | 2.07 |

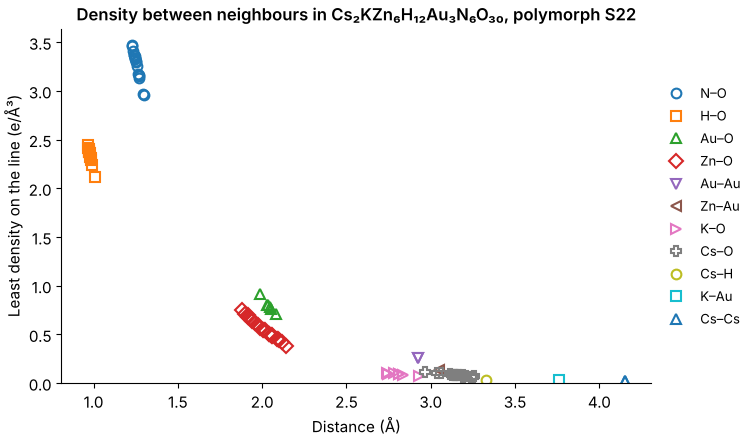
The least electron density on the straight line between each pair of neighbours, against their distance.

This is the density in e/Å³ along the densest contact of each pair of elements, against the share of the way from the first atom to the second.

| Share | N–O, 1.23 Å | H–O, 0.97 Å | Au–O, 1.99 Å | Zn–O, 1.88 Å | Au–Au, 2.92 Å | Zn–Au, 3.05 Å | K–O, 2.74 Å | Cs–O, 2.96 Å | Cs–H, 3.33 Å | K–Au, 3.76 Å | Cs–Cs, 4.15 Å |
| --- | --- | --- | --- | --- | --- | --- | --- | --- | --- | --- | --- |
| 0.15 | 15.3 | 2.48 | 84.9 | 47.2 | 18.3 | 11.4 | 4.76 | 18.4 | 11.1 | 3.21 | 3.89 |
| 0.20 | 6.37 | 2.45 | 25.3 | 23.6 | 7.74 | 3.07 | 3.36 | 4.86 | 2.94 | 1.51 | 1.44 |
| 0.25 | 4.51 | 2.49 | 12.5 | 10.3 | 3.36 | 1 | 2.02 | 2 | 1.43 | 0.59 | 0.721 |
| 0.30 | 4 | 2.6 | 6.67 | 4.46 | 1.53 | 0.418 | 1.06 | 1.17 | 0.826 | 0.218 | 0.335 |
| 0.35 | 3.74 | 2.78 | 3.54 | 2.08 | 0.759 | 0.22 | 0.529 | 0.703 | 0.456 | 0.0834 | 0.147 |
| 0.40 | 3.57 | 3.03 | 1.96 | 1.15 | 0.429 | 0.148 | 0.263 | 0.406 | 0.241 | 0.0383 | 0.0644 |
| 0.45 | 3.48 | 3.36 | 1.24 | 0.81 | 0.294 | 0.132 | 0.145 | 0.232 | 0.125 | 0.0285 | 0.032 |
| 0.50 | 3.48 | 3.77 | 0.955 | 0.753 | 0.261 | 0.153 | 0.106 | 0.142 | 0.0663 | 0.0358 | 0.0238 |
| 0.55 | 3.6 | 4.26 | 0.925 | 0.871 | 0.303 | 0.216 | 0.121 | 0.113 | 0.0401 | 0.0594 | 0.0326 |
| 0.60 | 3.84 | 4.83 | 1.08 | 1.15 | 0.446 | 0.348 | 0.191 | 0.138 | 0.0325 | 0.111 | 0.0659 |
| 0.65 | 4.2 | 5.48 | 1.44 | 1.64 | 0.783 | 0.632 | 0.343 | 0.232 | 0.0379 | 0.219 | 0.15 |
| 0.70 | 4.68 | 6.28 | 2.05 | 2.4 | 1.55 | 1.27 | 0.655 | 0.45 | 0.0574 | 0.465 | 0.339 |
| 0.75 | 5.3 | 7.82 | 3 | 3.53 | 3.4 | 2.8 | 1.3 | 0.939 | 0.101 | 1.1 | 0.725 |
| 0.80 | 6.75 | 12.9 | 4.34 | 5.05 | 7.79 | 6.62 | 2.54 | 1.98 | 0.188 | 2.94 | 1.44 |
| 0.85 | 14.1 | 33.8 | 6.04 | 6.97 | 18.3 | 16 | 4.74 | 3.99 | 0.362 | 8.55 | 3.89 |

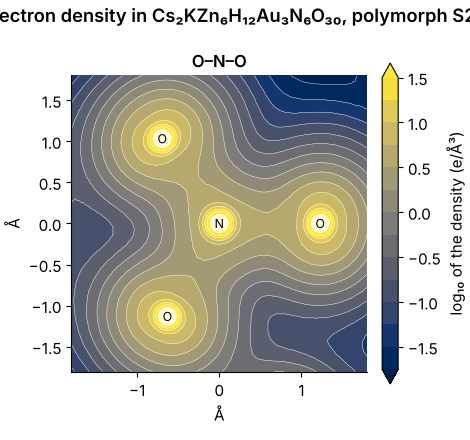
The density of all electrons in a plane through O–N–O, with contours a quarter of a decade apart. Atoms within 0.35 Å of a plane are labelled.

The electron localisation function, ELF, is near 1 where electrons pair, 0.5 in a uniform gas, and near 0 between closed shells. It was found from the smooth valence orbitals on a grid of 50×54×72 points, so it is only qualitative near a nucleus, and means nothing inside the cores. These are its values along the same lines.

| Share | N–O | H–O | Au–O | Zn–O | Au–Au | Zn–Au | K–O | Cs–O | Cs–H | K–Au | Cs–Cs |
| --- | --- | --- | --- | --- | --- | --- | --- | --- | --- | --- | --- |
| 0.25 | 0.58 | 0.96 | 0.59 | 0.03 | 0.55 | 0.18 | 0.87 | 0.89 | 0.90 | 0.81 | 0.90 |
| 0.30 | 0.72 | 0.95 | 0.52 | 0.07 | 0.46 | 0.17 | 0.84 | 0.91 | 0.90 | 0.61 | 0.83 |
| 0.35 | 0.81 | 0.93 | 0.41 | 0.13 | 0.37 | 0.13 | 0.73 | 0.88 | 0.86 | 0.20 | 0.68 |
| 0.40 | 0.85 | 0.91 | 0.29 | 0.17 | 0.28 | 0.10 | 0.39 | 0.79 | 0.78 | 0.02 | 0.27 |
| 0.45 | 0.86 | 0.88 | 0.21 | 0.20 | 0.19 | 0.11 | 0.07 | 0.49 | 0.55 | 0.01 | 0.03 |
| 0.50 | 0.84 | 0.83 | 0.21 | 0.30 | 0.17 | 0.19 | 0.03 | 0.13 | 0.19 | 0.05 | 0.01 |
| 0.55 | 0.81 | 0.78 | 0.34 | 0.47 | 0.22 | 0.30 | 0.07 | 0.04 | 0.03 | 0.20 | 0.03 |
| 0.60 | 0.74 | 0.70 | 0.58 | 0.69 | 0.31 | 0.37 | 0.38 | 0.10 | 0.01 | 0.33 | 0.29 |
| 0.65 | 0.65 | 0.62 | 0.76 | 0.83 | 0.40 | 0.41 | 0.75 | 0.42 | 0.02 | 0.37 | 0.70 |
| 0.70 | 0.54 | 0.52 | 0.81 | 0.85 | 0.48 | 0.46 | 0.87 | 0.78 | 0.05 | 0.40 | 0.84 |
| 0.75 | 0.42 | 0.41 | 0.79 | 0.82 | 0.56 | 0.53 | 0.91 | 0.87 | 0.14 | 0.45 | 0.90 |

| Pair | Mean ELF where the density is least |
| --- | --- |
| N–O | 0.86 |
| H–O | 0.97 |
| Au–O | 0.24 |
| Zn–O | 0.18 |
| Au–Au | 0.17 |
| Zn–Au | 0.11 |
| K–O | 0.03 |
| Cs–O | 0.04 |
| Cs–H | 0.01 |
| K–Au | 0.01 |
| Cs–Cs | 0.01 |

Its maxima above 0.6 that lie over 0.45 Å from every nucleus mark bonding pairs, lone pairs, or the closed outer shell of an anion or a cation. One this close to a heavy atom can lie inside its core. In a void with almost no density the function is unreliable. Those over 0.5 Å beyond the nearest atom's covalent radius aren't listed. This is the highest beside each site.

| Nearest site | ELF | Fractional position | Distance (Å) | Next nearest | Its distance (Å) |
| --- | --- | --- | --- | --- | --- |
| O8 | 0.92 | 0.740 0.093 0.403 | 0.63 | N3 | 1.53 |
| O14 | 0.92 | 0.380 0.981 0.625 | 0.64 | N6 | 1.56 |
| O17 | 0.92 | 0.580 0.833 0.347 | 0.64 | N3 | 1.60 |
| O21 | 0.92 | 0.040 0.426 0.639 | 0.62 | N5 | 1.49 |
| O16 | 0.92 | 0.520 0.741 0.556 | 0.59 | N2 | 1.50 |
| O15 | 0.92 | 0.380 0.278 0.500 | 0.58 | N1 | 1.54 |
| O7 | 0.92 | 0.380 0.056 0.236 | 0.56 | N4 | 1.54 |
| O22 | 0.92 | 0.080 0.796 0.292 | 0.59 | N4 | 1.59 |
| O24 | 0.92 | 0.400 0.963 0.778 | 0.58 | N6 | 1.50 |
| O20 | 0.92 | 0.340 0.630 0.639 | 0.59 | N2 | 1.56 |
| O11 | 0.92 | 0.640 0.370 0.486 | 0.62 | N1 | 1.61 |
| O12 | 0.92 | 0.700 0.611 0.694 | 0.58 | N2 | 1.57 |
| O9 | 0.92 | 0.040 0.741 0.625 | 0.56 | N6 | 1.48 |
| O10 | 0.92 | 0.080 0.148 0.653 | 0.60 | N5 | 1.50 |
| O23 | 0.92 | 0.520 0.500 0.319 | 0.57 | N1 | 1.50 |
| O13 | 0.92 | 0.760 0.130 0.639 | 0.62 | N5 | 1.49 |
| O18 | 0.92 | 0.080 0.093 0.236 | 0.55 | H5 | 1.36 |
| O19 | 0.92 | 0.600 0.944 0.139 | 0.62 | N3 | 1.61 |
| Cs1 | 0.91 | 0.900 0.852 0.542 | 0.87 | O9 | 2.47 |
| Cs2 | 0.91 | 0.180 0.574 0.361 | 0.89 | O3 | 2.57 |
| O28 | 0.91 | 0.880 0.519 0.292 | 0.60 | H8 | 1.28 |
| O1 | 0.91 | 0.740 0.889 0.833 | 0.56 | H3 | 1.36 |
| O5 | 0.90 | 0.460 0.296 0.792 | 0.63 | H7 | 1.32 |
| O4 | 0.90 | 0.980 0.556 0.875 | 0.58 | H12 | 1.23 |
| O2 | 0.90 | 0.740 0.648 0.167 | 0.61 | H8 | 1.20 |
| O29 | 0.90 | 0.080 0.315 0.861 | 0.61 | H12 | 1.36 |
| O3 | 0.89 | 0.100 0.407 0.208 | 0.62 | H5 | 1.38 |
| O6 | 0.88 | 0.340 0.093 0.986 | 0.59 | H6 | 1.31 |
| O26 | 0.88 | 0.760 0.389 0.014 | 0.61 | Zn4 | 2.14 |
| K | 0.88 | 0.580 0.204 0.597 | 0.69 | O13 | 2.51 |
| O27 | 0.88 | 0.320 0.389 0.069 | 0.57 | H9 | 1.23 |
| O25 | 0.88 | 0.260 0.704 0.042 | 0.60 | H10 | 1.36 |
| O30 | 0.88 | 0.500 0.704 0.972 | 0.60 | H11 | 1.29 |
| N6 | 0.86 | 0.260 0.889 0.653 | 0.53 | O14 | 0.72 |
| N5 | 0.86 | 0.960 0.296 0.639 | 0.54 | O21 | 0.70 |
| N1 | 0.85 | 0.420 0.352 0.431 | 0.53 | O15 | 0.72 |
| N4 | 0.85 | 0.120 0.000 0.250 | 0.60 | O18 | 0.67 |
| N2 | 0.85 | 0.580 0.630 0.681 | 0.55 | O12 | 0.70 |
| N3 | 0.85 | 0.620 0.926 0.292 | 0.58 | O17 | 0.68 |
| Au3 | 0.65 | 0.800 0.148 0.903 | 0.51 | O1 | 1.73 |
| Au2 | 0.65 | 0.940 0.704 0.000 | 0.53 | O4 | 1.74 |
| Au1 | 0.65 | 0.980 0.944 0.903 | 0.51 | O1 | 1.75 |

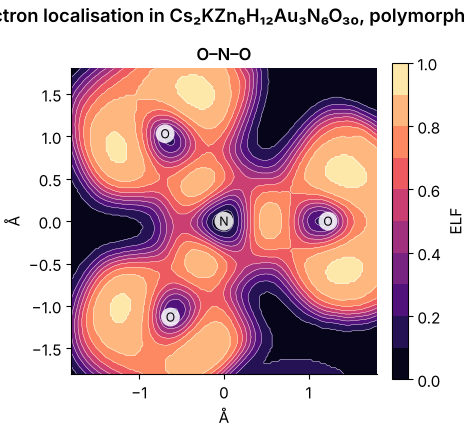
The electron localisation function of the valence electrons in a plane through O–N–O. Atoms within 0.35 Å of a plane are labelled, and values inside their cores mean nothing. Any specks or ragged edges where the density is low are numerical noise.

VASP averages an electron's electrostatic energy in the smooth density over a small sphere round each nucleus. Between atoms of one element, a lower energy tends to bind the core electrons more tightly. It isn't a core level, which also feels exchange and correlation, and the true shape of the atom's own shells inside its sphere. So calculated core levels can split by more or less. These are VASP's values in eV, with the atoms in order of atomic number.

```
 average (electrostatic) potential at core
       1 -36.9087       2 -37.2776       3 -36.8976       4 -36.8698       5 -36.8540
       6 -37.4504       7 -37.0632       8 -37.1590       9 -37.1936      10 -37.0700
      11 -37.0256      12 -36.4385      13-130.6537      14-130.8621      15-131.4290
      16-131.0692      17-130.5525      18-130.8434      19-122.8551      20-122.7669
      21-122.1170      22-122.4242      23-122.0575      24-123.1137      25-123.1910
      26-123.6960      27-123.0163      28-122.7681      29-122.8854      30-123.0135
      31-122.7416      32-122.9440      33-122.7948      34-123.0180      35-123.7005
      36-123.3014      37-123.8806      38-123.2443      39-122.7110      40-123.2351
      41-122.7991      42-123.1544      43-122.2801      44-121.5119      45-122.4986
      46-123.1402      47-121.7356      48-122.4505      49 -82.7767      50 -70.3950
      51 -70.5744      52 -70.6581      53 -70.2774      54 -70.6604      55 -70.5581
      56 -75.1454      57 -75.0040      58 -96.5723      59 -96.2388      60 -96.4522
```

| Site | Energy at the core (eV) | Below the element's mean (eV) | Madelung potential of the Bader charges (V) | Of the nominal charges (V) |
| --- | --- | --- | --- | --- |
| Cs1 | -75.145 | +0.07 | -5.98 | -7.35 |
| Cs2 | -75.004 | -0.07 | -6.77 | -9.44 |
| K | -82.777 | 0.00 | -7.71 | -10.89 |
| Zn1 | -70.395 | -0.13 | -15.12 | -23.67 |
| Zn2 | -70.574 | +0.05 | -14.49 | -23.63 |
| Zn3 | -70.658 | +0.14 | -14.88 | -24.16 |
| Zn4 | -70.277 | -0.24 | -15.23 | -25.77 |
| Zn5 | -70.660 | +0.14 | -14.93 | -24.29 |
| Zn6 | -70.558 | +0.04 | -14.24 | -23.85 |
| H1 | -36.909 | -0.11 | -13.66 | -22.78 |
| H2 | -37.278 | +0.26 | -12.90 | -20.38 |
| H3 | -36.898 | -0.12 | -14.40 | -23.61 |
| H4 | -36.870 | -0.15 | -14.41 | -25.59 |
| H5 | -36.854 | -0.16 | -13.41 | -21.74 |
| H6 | -37.450 | +0.43 | -12.96 | -20.47 |
| H7 | -37.063 | +0.05 | -13.70 | -22.03 |
| H8 | -37.159 | +0.14 | -14.55 | -24.53 |
| H9 | -37.194 | +0.18 | -13.83 | -23.69 |
| H10 | -37.070 | +0.05 | -14.02 | -22.61 |
| H11 | -37.026 | +0.01 | -14.70 | -24.09 |
| H12 | -36.438 | -0.58 | -15.49 | -25.08 |
| Au1 | -96.572 | +0.15 | -4.51 | -9.43 |
| Au2 | -96.239 | -0.18 | -6.10 | -12.57 |
| Au3 | -96.452 | +0.03 | -5.02 | -12.52 |
| N1 | -130.654 | -0.25 | -15.47 | -62.79 |
| N2 | -130.862 | -0.04 | -15.90 | -64.07 |
| N3 | -131.429 | +0.53 | -14.12 | -62.48 |
| N4 | -131.069 | +0.17 | -14.31 | -59.94 |
| N5 | -130.553 | -0.35 | -15.73 | -64.54 |
| N6 | -130.843 | -0.06 | -15.58 | -64.52 |
| O1 | -122.855 | +0.02 | +13.53 | +25.12 |
| O2 | -122.767 | -0.07 | +17.05 | +26.65 |
| O3 | -122.117 | -0.72 | +18.40 | +27.06 |
| O4 | -122.424 | -0.41 | +15.81 | +24.60 |
| O5 | -122.058 | -0.78 | +17.19 | +25.86 |
| O6 | -123.114 | +0.28 | +17.38 | +27.54 |
| O7 | -123.191 | +0.36 | +9.62 | +41.29 |
| O8 | -123.696 | +0.86 | +8.18 | +37.50 |
| O9 | -123.016 | +0.18 | +8.30 | +35.36 |
| O10 | -122.768 | -0.07 | +8.30 | +36.32 |
| O11 | -122.885 | +0.05 | +9.20 | +36.36 |
| O12 | -123.013 | +0.18 | +7.61 | +35.47 |
| O13 | -122.742 | -0.09 | +8.80 | +35.95 |
| O14 | -122.944 | +0.11 | +8.16 | +35.56 |
| O15 | -122.795 | -0.04 | +7.76 | +37.80 |
| O16 | -123.018 | +0.18 | +7.53 | +36.60 |
| O17 | -123.701 | +0.87 | +8.75 | +36.63 |
| O18 | -123.301 | +0.47 | +10.60 | +40.77 |
| O19 | -123.881 | +1.05 | +10.90 | +37.63 |
| O20 | -123.244 | +0.41 | +9.15 | +36.57 |
| O21 | -122.711 | -0.12 | +7.45 | +34.27 |
| O22 | -123.235 | +0.40 | +9.05 | +38.18 |
| O23 | -122.799 | -0.04 | +8.78 | +36.57 |
| O24 | -123.154 | +0.32 | +8.82 | +35.77 |
| O25 | -122.280 | -0.55 | +17.88 | +26.25 |
| O26 | -121.512 | -1.32 | +12.14 | +19.47 |
| O27 | -122.499 | -0.34 | +18.35 | +26.16 |
| O28 | -123.140 | +0.31 | +20.88 | +28.96 |
| O29 | -121.736 | -1.10 | +17.14 | +26.71 |
| O30 | -122.451 | -0.38 | +17.76 | +25.98 |

The Madelung potentials are Ewald sums over point charges at the other nuclei. A higher one binds electrons more tightly, but it leaves out the atom's own charge and the shapes of its neighbours, so it need not follow small shifts. Their energy, E = ½ Σ qV, is -5.72 eV per atom with the Bader charges and -37.26 with the nominal ones.

## Thermal expansion and heat capacity of polymorph S22

The phonons here are calculated in the learned interatomic potential that was used for the structure search.

A harmonic crystal doesn't expand. A real one does because its frequencies change with strain, so that straining it can lower the phonons' free energy at the cost of some elastic energy. Two routes are taken. The first expands to first order about the static structure, which gives every direction. The second finds the least of the free energy over several volumes, which also gives the bulk modulus against temperature, but it keeps the static shape of the cell at each volume. Neither includes the change of frequency that the phonons' own amplitudes bring.

### Polymorph S22

The structure (P1, 60 atoms) was taken from DFT and relaxed again in the learned potential, since phonons need a structure at rest in the forces that are used. Its volume went from 12.403 to 12.698 Å³ per atom, a change of 2.4%, and the furthest that an atom moved within the cell was 0.210 Å. The conventional cell is then a = 8.479, b = 8.625 and c = 11.830 Å, with α = 95.5°, β = 97.1° and γ = 115.8°.

The force constants come from moving each of the 60 atoms of the primitive cell by ±0.02 Å along three axes, in a supercell of 3180 atoms whose shortest repeat is 36.8 Å. On a mesh of 8×8×4 wave vectors, which avoids Γ, the frequencies reach 113.31 THz and average 20.81 THz. The lowest is 0.15 THz, so none is imaginary.

The mesh's modes are spread as follows, per atom of the crystal. Each mode is divided among the elements by their shares of its kinetic energy.

| Frequency (THz) | All | H | N | O | K | Zn | Cs | Au |
| --- | --- | --- | --- | --- | --- | --- | --- | --- |
| 0.00 to 3.78 | 0.7863 | 0.0038 | 0.0458 | 0.3328 | 0.0288 | 0.1462 | 0.0957 | 0.1332 |
| 3.78 to 7.55 | 0.4637 | 0.0078 | 0.0182 | 0.3078 | 0.0210 | 0.0955 | 0.0042 | 0.0092 |
| 7.55 to 11.33 | 0.1833 | 0.0094 | 0.0036 | 0.1459 | 0.0001 | 0.0231 | 0.0000 | 0.0012 |
| 11.33 to 15.11 | 0.2167 | 0.0104 | 0.0005 | 0.1794 | 0.0000 | 0.0255 | 0.0000 | 0.0009 |
| 15.11 to 18.89 | 0.1333 | 0.0074 | 0.0001 | 0.1131 | 0.0000 | 0.0075 | 0.0000 | 0.0052 |
| 18.89 to 22.66 | 0.2500 | 0.0636 | 0.0104 | 0.1742 | 0.0000 | 0.0015 | 0.0000 | 0.0002 |
| 22.66 to 26.44 | 0.2500 | 0.1069 | 0.0781 | 0.0645 | 0.0000 | 0.0004 | 0.0000 | 0.0000 |
| 26.44 to 30.22 | 0.1000 | 0.0921 | 0.0012 | 0.0065 | 0.0000 | 0.0001 | 0.0000 | 0.0000 |
| 30.22 to 34.00 | 0.2000 | 0.0935 | 0.0032 | 0.1031 | 0.0000 | 0.0001 | 0.0000 | 0.0000 |
| 37.77 to 41.55 | 0.0717 | 0.0007 | 0.0489 | 0.0221 | 0.0000 | 0.0000 | 0.0000 | 0.0000 |
| 41.55 to 45.33 | 0.0949 | 0.0011 | 0.0662 | 0.0277 | 0.0000 | 0.0000 | 0.0000 | 0.0000 |
| 45.33 to 49.10 | 0.0333 | 0.0002 | 0.0233 | 0.0099 | 0.0000 | 0.0000 | 0.0000 | 0.0000 |
| 49.10 to 52.88 | 0.0167 | 0.0152 | 0.0004 | 0.0011 | 0.0000 | 0.0000 | 0.0000 | 0.0000 |
| 94.43 to 98.21 | 0.0167 | 0.0156 | 0.0000 | 0.0010 | 0.0000 | 0.0000 | 0.0000 | 0.0000 |
| 98.21 to 101.99 | 0.0167 | 0.0156 | 0.0000 | 0.0011 | 0.0000 | 0.0000 | 0.0000 | 0.0000 |
| 101.99 to 105.76 | 0.0467 | 0.0439 | 0.0000 | 0.0028 | 0.0000 | 0.0000 | 0.0000 | 0.0000 |
| 105.76 to 109.54 | 0.0533 | 0.0501 | 0.0000 | 0.0031 | 0.0000 | 0.0000 | 0.0000 | 0.0000 |
| 109.54 to 113.32 | 0.0667 | 0.0628 | 0.0000 | 0.0039 | 0.0000 | 0.0000 | 0.0000 | 0.0000 |

#### Heat capacity and entropy

With x = hν/kT, a mode adds k·x²eˣ/(eˣ − 1)² to the heat capacity, k[x/(eˣ − 1) − ln(1 − e⁻ˣ)] to the entropy, and hν/2 + kT ln(1 − e⁻ˣ) to the free energy. These are averaged over the mesh, and given per atom. The mean square frequency is 1120.05 THz², which corresponds to a Debye temperature of (h/k)·√(5⟨ν²⟩/3) = 2074 K.

| T (K) | Free energy (meV) | Energy (meV) | Entropy (k) | Cv (k) | Cv (J/(g K)) |
| --- | --- | --- | --- | --- | --- |
| 0 | 129.09 | 129.09 | 0.0000 | 0.0000 | 0.0000 |
| 30 | 128.93 | 129.42 | 0.1878 | 0.3396 | 0.0909 |
| 40 | 128.72 | 129.78 | 0.3070 | 0.4936 | 0.1321 |
| 50 | 128.40 | 130.26 | 0.4320 | 0.6287 | 0.1682 |
| 75 | 127.13 | 131.91 | 0.7386 | 0.8833 | 0.2364 |
| 100 | 125.24 | 134.01 | 1.0182 | 1.0603 | 0.2837 |
| 125 | 122.77 | 136.45 | 1.2701 | 1.1976 | 0.3205 |
| 150 | 119.78 | 139.16 | 1.4990 | 1.3142 | 0.3517 |
| 200 | 112.43 | 145.26 | 1.9054 | 1.5153 | 0.4055 |
| 250 | 103.43 | 152.18 | 2.2627 | 1.6900 | 0.4523 |
| 300 | 92.98 | 159.79 | 2.5846 | 1.8422 | 0.4930 |
| 350 | 81.20 | 168.02 | 2.8787 | 1.9731 | 0.5280 |
| 400 | 68.20 | 176.77 | 3.1496 | 2.0844 | 0.5578 |
| 450 | 54.09 | 185.96 | 3.4007 | 2.1785 | 0.5830 |
| 500 | 38.92 | 195.52 | 3.6345 | 2.2581 | 0.6043 |
| 600 | 5.74 | 215.55 | 4.0578 | 2.3833 | 0.6378 |
| 700 | −30.87 | 236.50 | 4.4325 | 2.4760 | 0.6626 |
| 800 | −70.54 | 258.16 | 4.7680 | 2.5472 | 0.6817 |
| 900 | −112.95 | 280.36 | 5.0714 | 2.6039 | 0.6968 |
| 1000 | −157.87 | 303.01 | 5.3482 | 2.6502 | 0.7092 |

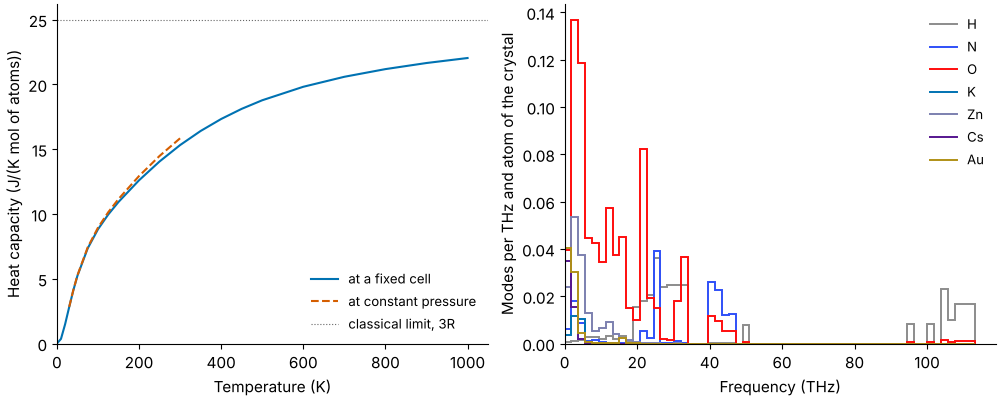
The lattice's heat capacity in S22 (left), and the density of the phonons from which it comes, divided among the elements by their shares of each mode's kinetic energy (right). The curve at constant pressure ends before the strain from warming passes 1.7% in the mean or 3% in one direction.

#### Stiffness

The cell was strained by ±0.6% in each of the six Voigt directions, with shears as engineering strains, and its atoms were relaxed each time. x, y and z are the Cartesian axes in which the conventional cell's unit vectors are a = (1.000, 0.000, 0.000), b = (−0.436, 0.900, −0.001), c = (−0.123, −0.166, 0.978). Stresses are in GPa, and positive in tension.

| Strain | xx | yy | zz | yz | xz | xy | Energy (meV/atom) | Largest shift (Å) |
| --- | --- | --- | --- | --- | --- | --- | --- | --- |
| +xx | 0.211 | 0.087 | 0.100 | −0.006 | −0.003 | −0.033 | 0.050 | 0.036 |
| −xx | −0.213 | −0.085 | −0.102 | 0.004 | 0.002 | 0.036 | 0.050 | 0.042 |
| +yy | 0.085 | 0.196 | 0.103 | −0.012 | 0.011 | −0.021 | 0.047 | 0.046 |
| −yy | −0.087 | −0.206 | −0.106 | 0.008 | −0.012 | 0.023 | 0.048 | 0.050 |
| +zz | 0.099 | 0.105 | 0.200 | −0.024 | −0.013 | 0.001 | 0.048 | 0.026 |
| −zz | −0.102 | −0.104 | −0.210 | 0.025 | 0.013 | 0.002 | 0.049 | 0.025 |
| +yz | −0.007 | −0.011 | −0.026 | 0.036 | −0.007 | −0.001 | 0.009 | 0.021 |
| −yz | 0.004 | 0.009 | 0.024 | −0.038 | 0.007 | 0.001 | 0.009 | 0.019 |
| +xz | −0.003 | 0.011 | −0.014 | −0.007 | 0.048 | −0.002 | 0.011 | 0.022 |
| −xz | 0.003 | −0.011 | 0.012 | 0.007 | −0.049 | 0.002 | 0.012 | 0.023 |
| +xy | −0.034 | −0.021 | 0.000 | −0.001 | −0.003 | 0.057 | 0.014 | 0.015 |
| −xy | 0.036 | 0.025 | 0.001 | 0.000 | 0.001 | −0.056 | 0.013 | 0.016 |

Each column of the stiffness is the difference between two such stresses over 0.012. So C₁₁ = (0.211 − (−0.213))/0.012 = 35.4 GPa. Making the matrix symmetric and giving it the relaxed structure's symmetry changes no entry by more than 0.1 GPa.

| C (GPa) | xx | yy | zz | yz | xz | xy |
| --- | --- | --- | --- | --- | --- | --- |
| xx | 35.4 | 14.3 | 16.8 | −0.9 | −0.5 | −5.8 |
| yy | 14.3 | 33.5 | 17.4 | −1.7 | 1.9 | −3.7 |
| zz | 16.8 | 17.4 | 34.1 | −4.1 | −2.2 | −0.1 |
| yz | −0.9 | −1.7 | −4.1 | 6.2 | −1.1 | −0.1 |
| xz | −0.5 | 1.9 | −2.2 | −1.1 | 8.1 | −0.3 |
| xy | −5.8 | −3.7 | −0.1 | −0.1 | −0.3 | 9.4 |

Its least eigenvalue is 4.5 GPa, so it resists every strain. Its inverse is the compliance S, and one over the sum of S's upper left nine entries is the static bulk modulus under even pressure, 20.2 GPa.

#### Grüneisen parameters

The force constants were calculated again in each of the twelve strained cells. A mode with eigenvector e and angular frequency ω then has γᵢ = −⟨e|∂D/∂εᵢ|e⟩/(2ω²) = −∂ln ω/∂εᵢ, where D is the dynamical matrix, and its volume parameter is the mean of γ along x, y and z. The optical modes at Γ are these. Modes within 0.005 THz share their mean. No separate long-range electric term is added to the phonons, so the splitting of longitudinal from transverse optical modes is missing at Γ and rough near it.

| Mode | THz | Mostly | γ xx | γ yy | γ zz | γ volume |
| --- | --- | --- | --- | --- | --- | --- |
| 4 | 0.72 | Cs 65% | −5.65 | 1.90 | −5.55 | −3.10 |
| 5 | 0.99 | Zn 30% | −0.11 | 4.87 | −0.29 | 1.49 |
| 6 | 1.02 | Cs 35% | 2.39 | 4.12 | −0.34 | 2.06 |
| 7 | 1.06 | Cs 55% | 1.00 | 5.56 | 0.48 | 2.35 |
| 8 | 1.27 | Au 42% | 1.92 | 0.36 | 2.16 | 1.48 |
| 9 | 1.28 | Au 48% | 1.65 | 1.71 | −0.30 | 1.02 |
| 10 | 1.35 | Au 35% | 2.01 | 3.36 | 1.97 | 2.45 |
| 11 | 1.42 | Cs 48% | 0.81 | 1.92 | 0.30 | 1.01 |
| 12 | 1.50 | Cs 35% | 1.90 | 1.99 | 2.30 | 2.06 |
| 13 | 1.54 | O 39% | 0.94 | 1.62 | 0.55 | 1.03 |
| 14 | 1.61 | O 35% | 0.33 | −0.69 | 2.15 | 0.60 |
| 15 | 1.70 | Au 44% | −0.47 | −0.81 | −0.10 | −0.46 |
| 16 | 1.80 | Au 40% | 1.22 | 3.99 | 0.39 | 1.86 |
| 17 | 1.84 | Zn 28% | 1.20 | 2.02 | 1.31 | 1.51 |
| 18 | 1.96 | O 40% | 1.64 | 1.44 | 1.95 | 1.68 |
| 19 | 2.04 | O 41% | 2.68 | 3.23 | 3.72 | 3.21 |
| 20 | 2.06 | O 58% | 1.67 | 2.16 | 0.37 | 1.40 |
| 21 | 2.17 | O 44% | 2.03 | 2.15 | 2.02 | 2.07 |
| 22 | 2.21 | O 31% | 1.23 | 1.12 | 1.46 | 1.27 |
| 23 | 2.32 | O 47% | 1.11 | 2.14 | 2.41 | 1.88 |
| 24 | 2.45 | O 51% | −0.77 | −0.82 | 1.19 | −0.13 |
| 25 | 2.46 | O 49% | 0.44 | −0.10 | 1.50 | 0.61 |
| 26 | 2.52 | O 46% | 1.09 | 0.75 | 1.04 | 0.96 |
| 27 | 2.55 | Au 42% | 0.42 | 1.22 | 1.08 | 0.91 |
| 28 | 2.58 | O 65% | −0.07 | −0.77 | 2.39 | 0.52 |
| 29 | 2.64 | O 55% | 2.56 | 1.13 | 4.29 | 2.66 |
| 30 | 2.69 | O 62% | 1.73 | 1.65 | 1.42 | 1.60 |
| 31 | 2.72 | O 42% | −0.12 | 0.63 | 0.92 | 0.48 |
| 32 | 2.75 | O 63% | 2.09 | 1.23 | 3.37 | 2.23 |
| 33 | 2.85 | O 46% | 1.44 | 0.88 | 1.02 | 1.11 |
| 34 | 2.93 | O 38% | 0.83 | 0.99 | 0.96 | 0.92 |
| 35 | 2.97 | O 55% | 1.01 | 1.82 | 0.83 | 1.22 |
| 36 | 3.03 | O 55% | 1.18 | 0.42 | 1.44 | 1.01 |
| 37 | 3.09 | O 55% | 1.97 | 1.42 | 1.48 | 1.62 |
| 38 | 3.12 | O 68% | 1.52 | 1.86 | 1.93 | 1.77 |
| 39 | 3.17 | O 62% | 1.54 | 1.11 | 0.94 | 1.20 |
| 40 | 3.21 | O 54% | 1.04 | 0.66 | 1.44 | 1.05 |
| 41 | 3.30 | O 57% | 0.58 | 1.04 | 1.17 | 0.93 |
| 42 | 3.35 | O 60% | 1.18 | 1.47 | 1.75 | 1.47 |
| 43 | 3.41 | O 42% | 0.84 | 0.59 | 0.89 | 0.78 |
| 44 | 3.46 | O 65% | 2.28 | 3.20 | 3.40 | 2.96 |
| 45 | 3.56 | O 53% | 1.57 | 1.54 | 1.69 | 1.60 |
| 46 | 3.62 | O 62% | 1.60 | 1.09 | 1.30 | 1.33 |
| 47 | 3.76 | O 47% | 1.64 | 1.49 | 1.77 | 1.63 |
| 48 | 3.78 | O 48% | 0.53 | 1.28 | 1.01 | 0.94 |
| 49 | 3.89 | O 45% | 0.01 | 0.29 | 1.36 | 0.56 |
| 50 | 3.94 | O 46% | 0.52 | 1.22 | 1.14 | 0.96 |
| 51 | 4.03 | O 63% | 0.73 | 1.59 | 1.18 | 1.16 |
| 52 | 4.05 | O 63% | 0.90 | 1.53 | 1.94 | 1.46 |
| 53 | 4.18 | O 63% | 1.46 | 2.02 | 1.01 | 1.49 |
| 54 | 4.26 | O 72% | 1.33 | 2.12 | 2.50 | 1.98 |
| 55 | 4.32 | O 46% | 0.78 | 1.12 | 0.70 | 0.87 |
| 56 | 4.38 | O 67% | 1.39 | 2.51 | 0.59 | 1.50 |
| 57 | 4.40 | O 74% | 0.73 | 1.48 | 0.94 | 1.05 |
| 58 | 4.47 | O 70% | 0.66 | 1.58 | 1.38 | 1.21 |
| 59 | 4.62 | O 65% | 2.15 | 1.32 | 1.78 | 1.75 |
| 60 | 4.82 | O 62% | 1.74 | 1.61 | 1.41 | 1.59 |
| 61 | 4.90 | O 67% | 0.55 | 0.70 | 1.35 | 0.86 |
| 62 | 4.93 | O 62% | 0.48 | 0.36 | 1.37 | 0.74 |
| 63 | 5.09 | O 78% | 1.47 | 0.93 | 1.59 | 1.33 |
| 64 | 5.14 | O 50% | 0.57 | 0.62 | 1.39 | 0.86 |
| 65 | 5.19 | O 73% | 0.47 | 0.44 | 1.66 | 0.86 |
| 66 | 5.27 | O 78% | 0.77 | 1.15 | 1.77 | 1.23 |
| 67 | 5.33 | O 71% | 0.81 | 0.85 | 1.14 | 0.93 |
| 68 | 5.65 | O 88% | 0.45 | 0.95 | 1.29 | 0.90 |
| 69 | 5.86 | O 76% | 1.02 | 0.74 | 1.49 | 1.08 |
| 70 | 5.92 | O 75% | 0.73 | 0.52 | 0.81 | 0.69 |
| 71 | 6.25 | O 71% | 0.74 | 0.72 | 1.43 | 0.96 |
| 72 | 6.37 | O 77% | 0.54 | 0.81 | 0.72 | 0.69 |
| 73 | 6.52 | Zn 55% | 0.53 | 0.46 | 0.83 | 0.61 |
| 74 | 6.78 | O 80% | 1.32 | 0.64 | 0.79 | 0.92 |
| 75 | 7.46 | O 80% | 0.73 | 0.71 | 0.98 | 0.81 |
| 76 | 7.59 | O 69% | −0.40 | −1.18 | 0.67 | −0.30 |
| 77 | 7.89 | O 77% | 0.48 | 1.23 | 0.15 | 0.62 |
| 78 | 8.48 | O 85% | 1.15 | 1.10 | 1.31 | 1.19 |
| 79 | 8.49 | O 84% | 0.95 | 0.67 | 1.18 | 0.93 |
| 80 | 8.87 | O 85% | 0.01 | −0.07 | 0.81 | 0.25 |
| 81 | 9.17 | O 84% | 0.51 | 0.39 | 0.74 | 0.55 |
| 82 | 9.79 | O 81% | 0.35 | 0.52 | 0.59 | 0.49 |
| 83 | 10.12 | O 75% | 0.59 | 0.38 | 0.89 | 0.62 |
| 84 | 10.34 | O 70% | 1.38 | −0.58 | 0.75 | 0.52 |
| 85 | 10.71 | O 84% | 0.53 | 0.60 | 0.47 | 0.53 |
| 86 | 10.97 | O 82% | 0.58 | 0.53 | 0.62 | 0.58 |
| 87 | 11.35 | O 83% | −0.05 | 0.27 | 0.61 | 0.28 |
| 88 | 11.66 | O 82% | 0.56 | 0.88 | 0.44 | 0.63 |
| 89 | 11.80 | O 77% | 0.36 | 0.03 | 0.26 | 0.22 |
| 90 | 11.97 | O 83% | 0.62 | 0.25 | 0.16 | 0.34 |
| 91 | 12.34 | O 83% | 0.46 | 0.27 | 0.56 | 0.43 |
| 92 | 12.81 | O 81% | 0.49 | 0.14 | 0.54 | 0.39 |
| 93 | 12.92 | O 78% | 0.58 | 0.31 | 0.66 | 0.52 |
| 94 | 13.04 | O 87% | 0.13 | 0.60 | 0.29 | 0.34 |
| 95 | 13.28 | O 83% | 0.84 | 0.32 | 0.18 | 0.44 |
| 96 | 13.32 | O 77% | 0.71 | 0.31 | 0.48 | 0.50 |
| 97 | 13.65 | O 84% | 0.49 | 0.59 | 0.31 | 0.47 |
| 98 | 14.03 | O 91% | 0.66 | 0.44 | 0.25 | 0.45 |
| 99 | 14.53 | O 88% | 0.74 | 0.63 | 0.29 | 0.55 |
| 100 | 15.22 | O 86% | 0.69 | 0.33 | 0.21 | 0.41 |
| 101 | 15.83 | O 84% | −0.13 | −0.42 | 0.17 | −0.12 |
| 102 | 16.15 | O 81% | 0.38 | 0.39 | 0.38 | 0.39 |
| 103 | 16.58 | O 86% | −0.69 | −0.14 | 0.29 | −0.18 |
| 104 | 16.63 | O 87% | −0.09 | 0.17 | 0.20 | 0.09 |
| 105 | 16.67 | O 85% | −0.31 | −0.65 | 0.05 | −0.30 |
| 106 | 17.12 | O 78% | 0.29 | 0.20 | 0.31 | 0.27 |
| 107 | 18.02 | O 91% | 0.72 | 0.59 | −0.15 | 0.39 |
| 108 | 19.75 | H 88% | 0.97 | −0.59 | 0.34 | 0.24 |
| 109 | 20.09 | H 48% | −0.24 | 0.48 | 0.32 | 0.19 |
| 110 | 20.43 | O 54% | −0.15 | 0.57 | 0.27 | 0.23 |
| 111 | 21.05 | O 57% | 0.18 | 0.09 | 0.21 | 0.16 |
| 112 | 21.38 | O 89% | 0.10 | 0.11 | 0.09 | 0.10 |
| 113 | 21.56 | O 63% | 0.09 | 0.07 | 0.17 | 0.11 |
| 114 | 21.63 | O 85% | 0.09 | 0.14 | 0.12 | 0.12 |
| 115 | 21.64 | O 88% | 0.10 | 0.14 | 0.10 | 0.11 |
| 116 | 21.68 | O 93% | −0.02 | −0.14 | 0.05 | −0.04 |
| 117 | 21.69 | O 93% | 0.00 | 0.08 | 0.02 | 0.03 |
| 118 | 21.91 | O 93% | 0.09 | 0.10 | 0.08 | 0.09 |
| 119 | 21.93 | O 73% | 0.02 | 0.02 | 0.22 | 0.09 |
| 120 | 22.07 | H 54% | 0.14 | 0.03 | 0.34 | 0.17 |
| 121 | 22.47 | O 68% | 0.14 | 0.07 | 0.37 | 0.19 |
| 122 | 22.52 | O 86% | 0.08 | 0.07 | 0.13 | 0.09 |
| 123 | 22.72 | H 59% | 0.72 | 0.00 | 0.32 | 0.34 |
| 124 | 23.06 | O 67% | 0.34 | 0.05 | 0.16 | 0.18 |
| 125 | 23.24 | O 94% | 0.13 | 0.06 | 0.27 | 0.16 |
| 126 | 24.12 | H 89% | 0.43 | −0.16 | 0.39 | 0.22 |
| 127 | 24.48 | H 78% | 0.11 | −0.11 | 0.37 | 0.12 |
| 128 | 24.60 | N 69% | 0.04 | −0.04 | −0.05 | −0.02 |
| 129 | 24.72 | N 70% | 0.00 | −0.04 | 0.06 | 0.01 |
| 130 | 24.74 | H 48% | −0.16 | −0.03 | 0.26 | 0.02 |
| 131 | 24.83 | N 72% | 0.12 | 0.03 | 0.00 | 0.05 |
| 132 | 25.04 | H 43% | 0.33 | −0.13 | 0.20 | 0.14 |
| 133 | 25.17 | N 62% | 0.16 | −0.03 | −0.02 | 0.04 |
| 134 | 25.23 | N 51% | 0.08 | 0.07 | 0.17 | 0.11 |
| 135 | 25.36 | H 57% | 0.51 | 0.03 | −0.09 | 0.15 |
| 136 | 25.80 | H 82% | 0.66 | −0.30 | 0.88 | 0.41 |
| 137 | 26.19 | H 86% | −0.08 | −0.50 | −0.14 | −0.24 |
| 138 | 27.26 | H 90% | 0.87 | 0.39 | −0.09 | 0.39 |
| 139 | 27.70 | H 93% | 0.07 | −0.04 | 0.75 | 0.26 |
| 140 | 28.26 | H 91% | 0.86 | 0.44 | −0.14 | 0.39 |
| 141 | 28.38 | H 89% | −0.70 | −0.26 | −0.49 | −0.49 |
| 142 | 29.43 | H 92% | −0.34 | −0.12 | 0.39 | −0.02 |
| 143 | 30.06 | H 97% | 0.05 | −0.04 | 0.59 | 0.20 |
| 144 | 30.28 | H 93% | −0.53 | −0.33 | 0.01 | −0.28 |
| 145 | 31.48 | O 90% | −0.22 | −0.44 | 0.07 | −0.20 |
| 146 | 31.65 | H 92% | −0.31 | 0.24 | 0.05 | −0.01 |
| 147 | 31.82 | O 77% | 0.02 | 0.10 | 0.11 | 0.08 |
| 148 | 31.89 | H 75% | −0.29 | 0.05 | 0.01 | −0.08 |
| 149 | 32.13 | O 98% | 0.05 | 0.06 | 0.10 | 0.07 |
| 150 | 32.17 | O 98% | 0.07 | 0.11 | 0.09 | 0.09 |
| 151 | 32.22 | O 99% | 0.04 | 0.02 | 0.11 | 0.06 |
| 152 | 32.34 | O 98% | 0.02 | 0.02 | 0.11 | 0.05 |
| 153 | 32.62 | H 91% | −0.72 | −0.30 | 0.45 | −0.19 |
| 154 | 33.50 | H 93% | −0.32 | −0.20 | −0.06 | −0.20 |
| 155 | 33.92 | H 93% | 0.05 | −0.08 | −0.10 | −0.04 |
| 156 | 40.47 | N 66% | 0.02 | −0.04 | 0.07 | 0.02 |
| 157 | 40.50 | N 66% | 0.07 | 0.03 | 0.06 | 0.06 |
| 158 | 41.07 | N 70% | 0.11 | 0.02 | 0.09 | 0.07 |
| 159 | 41.27 | N 70% | 0.11 | 0.06 | 0.06 | 0.08 |
| 160 | 41.59 | N 70% | 0.05 | 0.04 | 0.14 | 0.08 |
| 161 | 41.73 | N 69% | 0.08 | 0.14 | 0.09 | 0.10 |
| 162 | 42.94 | N 70% | 0.04 | 0.16 | 0.06 | 0.09 |
| 163 | 43.32 | N 70% | 0.08 | 0.09 | 0.07 | 0.08 |
| 164 | 43.55 | N 70% | 0.02 | 0.09 | 0.11 | 0.07 |
| 165 | 44.07 | N 70% | 0.05 | 0.14 | 0.09 | 0.09 |
| 166 | 45.67 | N 70% | 0.08 | 0.27 | 0.03 | 0.13 |
| 167 | 45.82 | N 70% | 0.07 | 0.07 | 0.13 | 0.09 |
| 168 | 50.14 | H 91% | −0.17 | 0.02 | 0.04 | −0.04 |
| 169 | 95.05 | H 94% | 0.23 | 0.12 | −0.40 | −0.02 |
| 170 | 101.52 | H 94% | −0.02 | −0.03 | −0.30 | −0.12 |
| 171 | 104.00 | H 94% | 0.27 | 0.23 | 0.12 | 0.20 |
| 172 | 104.58 | H 94% | −0.07 | −0.02 | −0.23 | −0.11 |
| 173 | 105.64 | H 94% | −0.10 | −0.06 | −0.12 | −0.09 |
| 174 | 107.11 | H 94% | 0.00 | 0.02 | 0.02 | 0.01 |
| 175 | 109.31 | H 94% | −0.24 | −0.09 | 0.15 | −0.06 |
| 176 | 109.40 | H 94% | 0.10 | −0.02 | −0.16 | −0.03 |
| 177 | 109.60 | H 94% | 0.09 | −0.11 | −0.14 | −0.05 |
| 178 | 111.07 | H 94% | 0.12 | 0.09 | 0.11 | 0.11 |
| 179 | 111.89 | H 94% | −0.19 | 0.03 | −0.18 | −0.11 |
| 180 | 113.29 | H 94% | 0.01 | 0.17 | 0.01 | 0.06 |

Over the whole mesh, with the branches numbered by frequency at each wave vector:

| Branch | Range (THz) | Mean γ | Its standard deviation | Heat capacity at 300 K (k) | Mostly |
| --- | --- | --- | --- | --- | --- |
| 1 | 0.15 to 0.70 | −0.76 | 2.68 | 0.999 | Cs 34% |
| 2 | 0.21 to 0.87 | 0.98 | 2.07 | 0.999 | Au 30% |
| 3 | 0.39 to 0.93 | 0.49 | 1.88 | 0.999 | Au 29% |
| 4 | 0.70 to 1.00 | 0.74 | 1.38 | 0.998 | Au 29% |
| 5 | 0.87 to 1.06 | 1.36 | 0.94 | 0.998 | Cs 33% |
| 6 | 0.98 to 1.15 | 1.06 | 0.71 | 0.998 | Cs 31% |
| 7 | 1.06 to 1.22 | 1.14 | 0.68 | 0.997 | Au 30% |
| 8 | 1.16 to 1.28 | 1.30 | 0.60 | 0.997 | Au 31% |
| 9 | 1.22 to 1.35 | 1.24 | 0.70 | 0.997 | Au 30% |
| 10 | 1.30 to 1.40 | 1.29 | 0.59 | 0.996 | O 27% |
| 11 | 1.35 to 1.47 | 1.20 | 0.70 | 0.996 | Cs 30% |
| 12 | 1.44 to 1.55 | 1.51 | 0.60 | 0.995 | Cs 28% |
| 13 | 1.51 to 1.63 | 1.47 | 0.59 | 0.995 | O 29% |
| 14 | 1.58 to 1.72 | 1.41 | 0.50 | 0.994 | O 29% |
| 15 | 1.64 to 1.78 | 1.25 | 0.52 | 0.994 | Au 32% |
| 16 | 1.72 to 1.85 | 1.52 | 0.57 | 0.993 | O 34% |
| 17 | 1.80 to 1.92 | 1.31 | 0.56 | 0.993 | O 32% |
| 18 | 1.85 to 1.98 | 1.59 | 0.62 | 0.992 | O 35% |
| 19 | 1.91 to 2.07 | 1.55 | 0.47 | 0.991 | O 36% |
| 20 | 2.00 to 2.17 | 1.25 | 0.42 | 0.991 | O 38% |
| 21 | 2.09 to 2.21 | 1.30 | 0.47 | 0.990 | O 41% |
| 22 | 2.17 to 2.28 | 1.09 | 0.67 | 0.990 | O 47% |
| 23 | 2.23 to 2.35 | 1.04 | 0.79 | 0.989 | O 49% |
| 24 | 2.26 to 2.45 | 0.70 | 0.59 | 0.988 | O 47% |
| 25 | 2.33 to 2.50 | 1.21 | 0.66 | 0.988 | O 48% |
| 26 | 2.43 to 2.56 | 1.40 | 0.42 | 0.987 | O 52% |
| 27 | 2.46 to 2.59 | 1.46 | 0.53 | 0.986 | O 51% |
| 28 | 2.55 to 2.62 | 1.77 | 0.72 | 0.986 | O 56% |
| 29 | 2.61 to 2.69 | 1.51 | 0.49 | 0.985 | O 56% |
| 30 | 2.64 to 2.75 | 1.62 | 0.48 | 0.985 | O 55% |
| 31 | 2.69 to 2.79 | 1.43 | 0.39 | 0.984 | O 52% |
| 32 | 2.73 to 2.83 | 1.26 | 0.40 | 0.984 | O 54% |
| 33 | 2.81 to 2.90 | 1.08 | 0.35 | 0.983 | O 51% |
| 34 | 2.86 to 2.94 | 1.12 | 0.25 | 0.982 | O 52% |
| 35 | 2.91 to 3.00 | 1.29 | 0.22 | 0.982 | O 56% |
| 36 | 2.97 to 3.07 | 1.19 | 0.21 | 0.981 | O 57% |
| 37 | 3.04 to 3.12 | 1.36 | 0.25 | 0.980 | O 58% |
| 38 | 3.08 to 3.17 | 1.31 | 0.26 | 0.979 | O 56% |
| 39 | 3.14 to 3.22 | 1.23 | 0.25 | 0.979 | O 55% |
| 40 | 3.19 to 3.27 | 1.11 | 0.32 | 0.978 | O 55% |
| 41 | 3.29 to 3.38 | 1.11 | 0.33 | 0.977 | O 54% |
| 42 | 3.35 to 3.48 | 0.99 | 0.26 | 0.976 | O 53% |
| 43 | 3.41 to 3.51 | 1.27 | 0.30 | 0.975 | O 50% |
| 44 | 3.48 to 3.57 | 1.63 | 0.37 | 0.974 | O 57% |
| 45 | 3.54 to 3.63 | 1.58 | 0.27 | 0.973 | O 55% |
| 46 | 3.60 to 3.70 | 1.51 | 0.40 | 0.972 | O 55% |
| 47 | 3.67 to 3.77 | 1.36 | 0.40 | 0.971 | O 54% |
| 48 | 3.76 to 3.83 | 1.20 | 0.23 | 0.970 | O 52% |
| 49 | 3.82 to 3.91 | 1.08 | 0.26 | 0.969 | O 50% |
| 50 | 3.87 to 3.98 | 1.13 | 0.21 | 0.968 | O 54% |
| 51 | 3.95 to 4.10 | 1.21 | 0.23 | 0.966 | O 63% |
| 52 | 4.04 to 4.14 | 1.28 | 0.20 | 0.965 | O 63% |
| 53 | 4.09 to 4.22 | 1.47 | 0.24 | 0.964 | O 64% |
| 54 | 4.21 to 4.33 | 1.57 | 0.17 | 0.962 | O 65% |
| 55 | 4.29 to 4.41 | 1.34 | 0.25 | 0.961 | O 60% |
| 56 | 4.35 to 4.45 | 1.27 | 0.19 | 0.960 | O 66% |
| 57 | 4.40 to 4.50 | 1.24 | 0.15 | 0.959 | O 63% |
| 58 | 4.48 to 4.64 | 1.15 | 0.35 | 0.956 | O 61% |
| 59 | 4.63 to 4.76 | 1.38 | 0.23 | 0.954 | O 65% |
| 60 | 4.77 to 4.89 | 1.31 | 0.18 | 0.952 | O 63% |
| 61 | 4.86 to 4.95 | 1.07 | 0.20 | 0.950 | O 65% |
| 62 | 4.91 to 5.01 | 1.21 | 0.28 | 0.949 | O 61% |
| 63 | 5.00 to 5.09 | 1.37 | 0.32 | 0.947 | O 78% |
| 64 | 5.03 to 5.14 | 1.13 | 0.25 | 0.947 | O 69% |
| 65 | 5.11 to 5.28 | 0.94 | 0.25 | 0.944 | O 72% |
| 66 | 5.25 to 5.33 | 0.84 | 0.13 | 0.942 | O 74% |
| 67 | 5.34 to 5.48 | 0.87 | 0.08 | 0.940 | O 63% |
| 68 | 5.62 to 5.68 | 0.93 | 0.04 | 0.935 | O 86% |
| 69 | 5.76 to 5.89 | 0.95 | 0.10 | 0.931 | O 73% |
| 70 | 5.92 to 6.03 | 0.78 | 0.05 | 0.927 | O 76% |
| 71 | 6.14 to 6.28 | 0.92 | 0.09 | 0.921 | O 76% |
| 72 | 6.32 to 6.45 | 0.82 | 0.07 | 0.918 | O 67% |
| 73 | 6.46 to 6.70 | 0.66 | 0.07 | 0.912 | O 49% |
| 74 | 6.78 to 6.99 | 0.75 | 0.13 | 0.904 | O 75% |
| 75 | 7.24 to 7.49 | 0.63 | 0.20 | 0.892 | O 80% |
| 76 | 7.60 to 7.82 | 0.00 | 0.19 | 0.883 | O 69% |
| 77 | 7.82 to 8.00 | 0.61 | 0.02 | 0.877 | O 77% |
| 78 | 8.26 to 8.49 | 1.24 | 0.08 | 0.863 | O 85% |
| 79 | 8.50 to 8.63 | 0.79 | 0.08 | 0.858 | O 83% |
| 80 | 8.88 to 9.07 | 0.32 | 0.04 | 0.844 | O 85% |
| 81 | 9.13 to 9.33 | 0.52 | 0.04 | 0.836 | O 83% |
| 82 | 9.71 to 9.82 | 0.51 | 0.04 | 0.819 | O 82% |
| 83 | 10.11 to 10.18 | 0.59 | 0.02 | 0.807 | O 75% |
| 84 | 10.34 to 10.46 | 0.50 | 0.04 | 0.798 | O 72% |
| 85 | 10.71 to 10.87 | 0.47 | 0.03 | 0.785 | O 81% |
| 86 | 10.97 to 11.12 | 0.66 | 0.04 | 0.776 | O 83% |
| 87 | 11.34 to 11.38 | 0.26 | 0.02 | 0.765 | O 85% |
| 88 | 11.53 to 11.77 | 0.45 | 0.09 | 0.755 | O 81% |
| 89 | 11.79 to 12.05 | 0.36 | 0.07 | 0.745 | O 77% |
| 90 | 11.95 to 12.16 | 0.37 | 0.05 | 0.741 | O 84% |
| 91 | 12.28 to 12.39 | 0.41 | 0.02 | 0.730 | O 82% |
| 92 | 12.70 to 12.83 | 0.46 | 0.03 | 0.715 | O 84% |
| 93 | 12.82 to 12.94 | 0.50 | 0.09 | 0.710 | O 79% |
| 94 | 12.94 to 13.04 | 0.38 | 0.06 | 0.707 | O 80% |
| 95 | 13.27 to 13.36 | 0.39 | 0.03 | 0.694 | O 82% |
| 96 | 13.35 to 13.58 | 0.45 | 0.02 | 0.689 | O 77% |
| 97 | 13.64 to 13.80 | 0.50 | 0.02 | 0.680 | O 86% |
| 98 | 13.92 to 14.08 | 0.40 | 0.03 | 0.668 | O 91% |
| 99 | 14.53 to 14.58 | 0.55 | 0.01 | 0.649 | O 88% |
| 100 | 15.22 to 15.26 | 0.40 | 0.01 | 0.623 | O 86% |
| 101 | 15.82 to 15.87 | −0.16 | 0.01 | 0.601 | O 84% |
| 102 | 16.13 to 16.17 | 0.37 | 0.01 | 0.590 | O 82% |
| 103 | 16.53 to 16.59 | −0.18 | 0.05 | 0.575 | O 86% |
| 104 | 16.60 to 16.73 | 0.02 | 0.12 | 0.571 | O 85% |
| 105 | 16.68 to 16.87 | −0.22 | 0.10 | 0.566 | O 86% |
| 106 | 17.05 to 17.26 | 0.25 | 0.02 | 0.554 | O 78% |
| 107 | 17.99 to 18.14 | 0.39 | 0.00 | 0.522 | O 91% |
| 108 | 19.75 to 19.85 | 0.24 | 0.02 | 0.461 | H 85% |
| 109 | 20.08 to 20.21 | 0.25 | 0.06 | 0.448 | H 57% |
| 110 | 20.41 to 20.49 | 0.18 | 0.05 | 0.439 | O 59% |
| 111 | 21.05 to 21.09 | 0.17 | 0.01 | 0.419 | O 57% |
| 112 | 21.37 to 21.40 | 0.10 | 0.01 | 0.409 | O 89% |
| 113 | 21.55 to 21.57 | 0.09 | 0.01 | 0.403 | O 66% |
| 114 | 21.58 to 21.63 | 0.14 | 0.01 | 0.402 | O 79% |
| 115 | 21.63 to 21.65 | 0.08 | 0.01 | 0.401 | O 91% |
| 116 | 21.67 to 21.68 | −0.06 | 0.01 | 0.400 | O 94% |
| 117 | 21.69 to 21.71 | 0.04 | 0.01 | 0.399 | O 93% |
| 118 | 21.91 to 21.91 | 0.09 | 0.00 | 0.392 | O 93% |
| 119 | 21.92 to 21.97 | 0.11 | 0.01 | 0.391 | O 74% |
| 120 | 22.08 to 22.11 | 0.13 | 0.02 | 0.387 | H 53% |
| 121 | 22.45 to 22.50 | 0.19 | 0.01 | 0.375 | O 68% |
| 122 | 22.52 to 22.53 | 0.09 | 0.01 | 0.374 | O 84% |
| 123 | 22.73 to 22.83 | 0.27 | 0.04 | 0.366 | H 49% |
| 124 | 23.06 to 23.14 | 0.23 | 0.03 | 0.357 | O 58% |
| 125 | 23.23 to 23.24 | 0.16 | 0.00 | 0.353 | O 93% |
| 126 | 24.12 to 24.46 | 0.21 | 0.03 | 0.324 | H 85% |
| 127 | 24.44 to 24.60 | 0.10 | 0.03 | 0.317 | H 74% |
| 128 | 24.60 to 24.65 | 0.01 | 0.02 | 0.314 | N 63% |
| 129 | 24.69 to 24.72 | 0.00 | 0.00 | 0.312 | N 67% |
| 130 | 24.72 to 24.78 | 0.04 | 0.01 | 0.311 | H 48% |
| 131 | 24.83 to 24.87 | 0.05 | 0.00 | 0.308 | N 71% |
| 132 | 24.98 to 25.09 | 0.13 | 0.01 | 0.303 | N 46% |
| 133 | 25.16 to 25.20 | 0.05 | 0.02 | 0.300 | N 58% |
| 134 | 25.22 to 25.26 | 0.11 | 0.01 | 0.298 | N 49% |
| 135 | 25.30 to 25.38 | 0.14 | 0.02 | 0.295 | H 52% |
| 136 | 25.80 to 25.96 | 0.42 | 0.02 | 0.282 | H 83% |
| 137 | 26.18 to 26.26 | −0.27 | 0.01 | 0.274 | H 85% |
| 138 | 27.26 to 27.30 | 0.40 | 0.01 | 0.249 | H 90% |
| 139 | 27.67 to 27.72 | 0.25 | 0.01 | 0.239 | H 93% |
| 140 | 28.18 to 28.31 | 0.12 | 0.11 | 0.228 | H 90% |
| 141 | 28.38 to 28.59 | −0.22 | 0.11 | 0.222 | H 90% |
| 142 | 29.41 to 29.49 | −0.04 | 0.01 | 0.204 | H 92% |
| 143 | 30.02 to 30.07 | 0.22 | 0.01 | 0.192 | H 97% |
| 144 | 30.29 to 30.33 | −0.29 | 0.01 | 0.187 | H 93% |
| 145 | 31.46 to 31.52 | −0.20 | 0.00 | 0.167 | O 89% |
| 146 | 31.64 to 31.68 | 0.03 | 0.02 | 0.164 | H 90% |
| 147 | 31.82 to 31.85 | 0.06 | 0.02 | 0.161 | O 76% |
| 148 | 31.88 to 31.92 | −0.10 | 0.02 | 0.160 | H 73% |
| 149 | 32.13 to 32.14 | 0.08 | 0.00 | 0.157 | O 98% |
| 150 | 32.17 to 32.18 | 0.09 | 0.00 | 0.156 | O 98% |
| 151 | 32.22 to 32.23 | 0.06 | 0.00 | 0.155 | O 99% |
| 152 | 32.34 to 32.35 | 0.05 | 0.00 | 0.153 | O 99% |
| 153 | 32.62 to 32.64 | −0.19 | 0.01 | 0.149 | H 91% |
| 154 | 33.50 to 33.58 | −0.19 | 0.01 | 0.136 | H 93% |
| 155 | 33.92 to 33.98 | −0.04 | 0.01 | 0.130 | H 94% |
| 156 | 40.40 to 40.52 | −0.01 | 0.02 | 0.065 | N 66% |
| 157 | 40.53 to 40.83 | 0.05 | 0.02 | 0.063 | N 66% |
| 158 | 41.07 to 41.21 | 0.09 | 0.01 | 0.060 | N 70% |
| 159 | 41.27 to 41.53 | 0.08 | 0.01 | 0.059 | N 70% |
| 160 | 41.41 to 41.73 | 0.09 | 0.01 | 0.057 | N 70% |
| 161 | 41.70 to 41.94 | 0.09 | 0.01 | 0.056 | N 69% |
| 162 | 42.92 to 43.10 | 0.08 | 0.00 | 0.049 | N 70% |
| 163 | 43.27 to 43.38 | 0.08 | 0.00 | 0.047 | N 70% |
| 164 | 43.56 to 43.98 | 0.07 | 0.01 | 0.045 | N 70% |
| 165 | 44.00 to 44.23 | 0.09 | 0.01 | 0.043 | N 70% |
| 166 | 45.64 to 45.84 | 0.11 | 0.01 | 0.036 | N 70% |
| 167 | 45.83 to 46.13 | 0.12 | 0.02 | 0.035 | N 70% |
| 168 | 50.14 to 50.16 | −0.03 | 0.00 | 0.021 | H 91% |
| 169 | 95.05 to 95.28 | −0.02 | 0.00 | 0.000 | H 94% |
| 170 | 101.51 to 101.67 | −0.12 | 0.00 | 0.000 | H 94% |
| 171 | 103.97 to 104.11 | 0.21 | 0.00 | 0.000 | H 94% |
| 172 | 104.52 to 104.65 | −0.12 | 0.00 | 0.000 | H 94% |
| 173 | 105.65 to 105.79 | −0.09 | 0.00 | 0.000 | H 94% |
| 174 | 107.11 to 107.16 | 0.01 | 0.00 | 0.000 | H 94% |
| 175 | 109.32 to 109.36 | −0.06 | 0.00 | 0.000 | H 94% |
| 176 | 109.40 to 109.43 | −0.03 | 0.01 | 0.000 | H 94% |
| 177 | 109.59 to 109.71 | −0.05 | 0.01 | 0.000 | H 94% |
| 178 | 111.05 to 111.10 | 0.11 | 0.00 | 0.000 | H 94% |
| 179 | 111.89 to 111.93 | −0.12 | 0.00 | 0.000 | H 94% |
| 180 | 113.29 to 113.31 | 0.06 | 0.00 | 0.000 | H 94% |

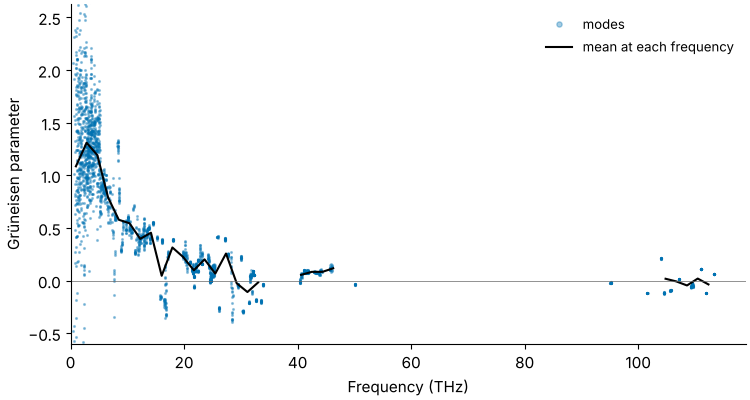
The volume Grüneisen parameters of 2,500 modes of S22 picked at random from the mesh, of which 25 lie outside the plot. A positive one softens as the crystal swells. Modes with a negative one hold 6.3% of the heat capacity at 300 K.

#### Expansion to first order

Warming at a fixed cell builds up a thermal pressure, positive in compression, whose slope with temperature is Σ c·γᵢ/V over the modes, where c is a mode's heat capacity. Letting the cell yield turns that into α = S·Σ c·γ/V. At 300 K, Cv = 1.8422 k per atom and V = 12.698 Å³ per atom, so Cv/V = 2.0029 MPa/K.

| Direction | γ, weighted by heat capacity | Thermal pressure's slope (MPa/K) | α (10⁻⁶/K) |
| --- | --- | --- | --- |
| xx | 0.762 | 1.526 | 8.44 |
| yy | 0.939 | 1.881 | 30.21 |
| zz | 0.931 | 1.865 | 51.58 |
| yz | 0.244 | 0.488 | 126.76 |
| xz | −0.026 | −0.052 | 18.47 |
| xy | −0.129 | −0.259 | −8.10 |

The first three add up to a volume coefficient of 90.2×10⁻⁶/K, and the shears are engineering strains. The tensor's principal values are −25.8, 10.6, 105.4×10⁻⁶/K. Zero-point motion alone swells the static cell by 1.05% in volume. The heat capacity at constant pressure adds T·V·α·C·α, which is 0.0632 k per atom at 300 K.

| T (K) | γ = αBV/Cv | α along a (10⁻⁶/K) | along b | along c | α volume | Volume over the static one (%) | Cp (J/(K mol of atoms)) |
| --- | --- | --- | --- | --- | --- | --- | --- |
| 30 | 1.432 | −1.29 | 13.90 | −2.62 | 26.20 | 1.078 | 2.834 |
| 40 | 1.397 | 0.00 | 16.60 | 1.14 | 37.15 | 1.110 | 4.125 |
| 50 | 1.368 | 1.10 | 18.73 | 4.71 | 46.34 | 1.152 | 5.262 |
| 75 | 1.306 | 2.99 | 22.32 | 11.54 | 62.15 | 1.289 | 7.422 |
| 100 | 1.248 | 4.21 | 24.46 | 15.99 | 71.31 | 1.457 | 8.942 |
| 125 | 1.193 | 5.13 | 25.88 | 19.00 | 77.02 | 1.643 | 10.134 |
| 150 | 1.142 | 5.88 | 26.88 | 21.14 | 80.87 | 1.841 | 11.154 |
| 200 | 1.049 | 7.04 | 28.14 | 24.03 | 85.65 | 2.258 | 12.927 |
| 250 | 0.971 | 7.86 | 28.82 | 25.96 | 88.44 | 2.694 | 14.478 |
| 300 | 0.909 | 8.44 | 29.19 | 27.37 | 90.22 | 3.141 | 15.842 |

Under 30 K the mesh is too coarse for the few modes that count. By 350 K the strain from warming has passed 1.7% in the mean or 3% in one direction, and a theory of first order gives no value.

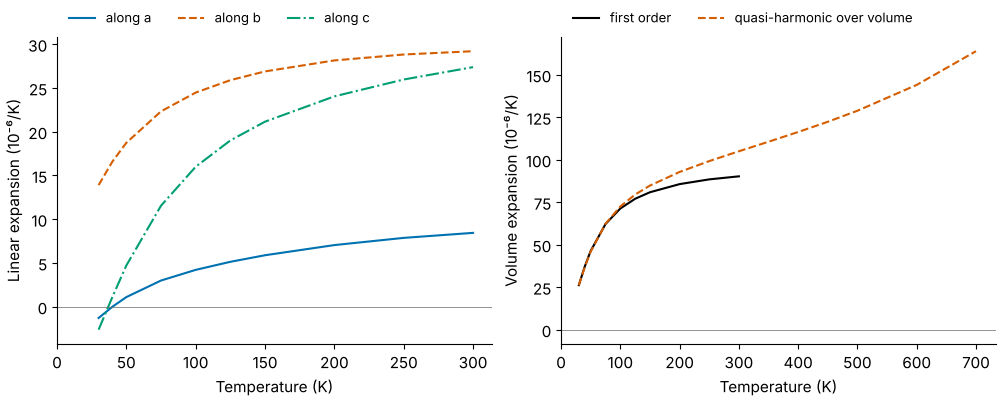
The coefficients of thermal expansion of S22, along the conventional cell's axes to first order (left) and of its volume (right). The first-order curves end before the strain from warming passes 1.7% in the mean or 3% in one direction. The quasi-harmonic curve ends where its least free energy leaves the volumes in the fit, or at 1,000 K.

#### The quasi-harmonic approximation over volume

At each of these volumes the cell's shape and the atoms were relaxed in the static potential, and the phonons were calculated again. Energies are in meV per atom, the static one being measured from the static minimum.

| Change (%) | Volume (Å³/atom) | Static energy | Static pressure (GPa) | Lowest mode (THz) | Mean (THz) | Phonons' free energy at 0 K | 300 K | 600 K | 900 K | In the fit |
| --- | --- | --- | --- | --- | --- | --- | --- | --- | --- | --- |
| −3.5 | 12.254 | 1.07 | 0.809 | 0.13 | 20.913 | 129.74 | 94.78 | 9.12 | −107.96 | yes |
| −2.0 | 12.444 | 0.33 | 0.436 | 0.14 | 20.865 | 129.44 | 93.94 | 7.55 | −110.29 | yes |
| −1.0 | 12.571 | 0.08 | 0.207 | 0.13 | 20.836 | 129.26 | 93.44 | 6.60 | −111.69 | yes |
| 0.0 | 12.698 | 0.00 | 0.000 | 0.12 | 20.809 | 129.09 | 92.98 | 5.74 | −112.95 | yes |
| 1.0 | 12.825 | 0.08 | −0.190 | 0.13 | 20.784 | 128.93 | 92.49 | 4.82 | −114.32 | yes |
| 2.0 | 12.952 | 0.30 | −0.355 | 0.11 | 20.759 | 128.78 | 92.00 | 3.90 | −115.67 | yes |
| 3.5 | 13.143 | 0.87 | −0.609 | 0.11 | 20.724 | 128.56 | 91.44 | 2.86 | −117.21 | yes |
| 5.0 | 13.333 | 1.67 | −0.702 | 0.12 | 20.703 | 128.43 | 90.88 | 1.74 | −118.91 | yes |
| 7.0 | 13.587 | 2.96 | −0.912 | 0.10 | 20.666 | 128.20 | 90.03 | 0.09 | −121.36 | yes |
| 9.5 | 13.905 | 5.00 | −1.141 | 0.09 | 20.622 | 127.93 | 89.01 | −1.87 | −124.28 | yes |

The static energy is fitted by a third-order Birch–Murnaghan curve, which gives the calculated pressures within 0.06 GPa, and the phonons' free energy by a parabola, which misses it at 300 K by at most 0.100 meV per atom. Their sum F is least at the equilibrium volume. There B = V·∂²F/∂V², α = (∂s/∂V)/B with s the entropy, and Cp = Cv + T·V·B·α².

| T (K) | Volume (Å³/atom) | B (GPa) | α volume (10⁻⁶/K) | The same to first order | Cp (J/(K mol of atoms)) |
| --- | --- | --- | --- | --- | --- |
| 0 | 12.8251 | 18.8 | 0.0 | 0.0 | 0.000 |
| 50 | 12.8388 | 18.6 | 46.0 | 46.3 | 5.306 |
| 75 | 12.8561 | 18.3 | 62.3 | 62.2 | 7.446 |
| 100 | 12.8780 | 18.0 | 72.5 | 71.3 | 8.944 |
| 125 | 12.9027 | 17.7 | 79.5 | 77.0 | 10.117 |
| 150 | 12.9291 | 17.4 | 84.8 | 80.9 | 11.120 |
| 200 | 12.9869 | 16.7 | 92.8 | 85.6 | 12.869 |
| 250 | 13.0492 | 16.0 | 99.2 | 88.4 | 14.403 |
| 300 | 13.1161 | 15.3 | 105.0 | 90.2 | 15.756 |
| 350 | 13.1871 | 14.5 | 110.6 | none | 16.937 |
| 400 | 13.2622 | 13.8 | 116.3 | none | 17.962 |
| 450 | 13.3414 | 13.0 | 122.3 | none | 18.852 |
| 500 | 13.4252 | 12.3 | 128.8 | none | 19.631 |
| 600 | 13.6093 | 10.7 | 144.0 | none | 20.938 |
| 700 | 13.8198 | 9.1 | 163.9 | none | 22.038 |

By 800 K the least free energy has left the volumes in the fit, and no value is given.

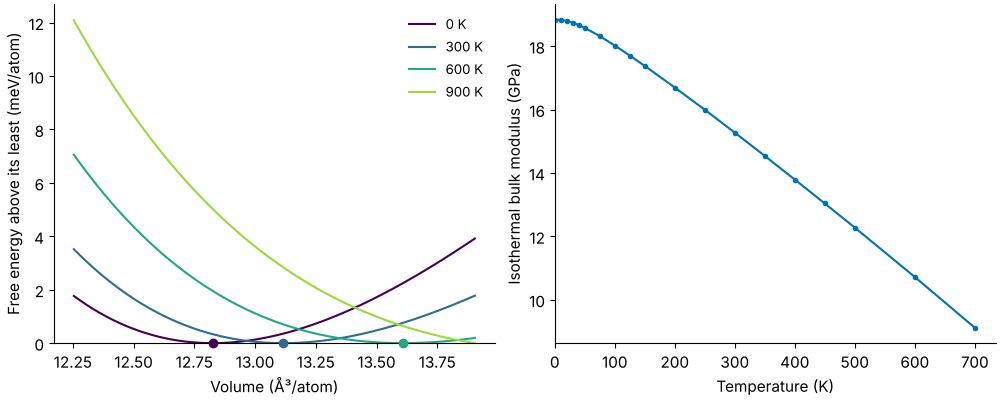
The fitted quasi-harmonic free energy of S22 against volume, each curve measured from its own lowest value, with a dot on each minimum that lies inside the range (left). The bulk modulus is the curvature at the minimum (right).

#### Error bars

The first-order calculation was repeated with a supercell of 1440 atoms, a mesh of 6×6×4 and strains of ±1.0%. Its lowest mode is 0.14 THz. At 300 K the two runs give the following.

| Run | α along a (10⁻⁶/K) | along b | along c | α volume | γ = αBV/Cv | Static B (GPa) | Cp (J/(K mol of atoms)) | Entropy (J/(K mol of atoms)) |
| --- | --- | --- | --- | --- | --- | --- | --- | --- |
| Main | 8.44 | 29.19 | 27.37 | 90.22 | 0.91 | 20.17 | 15.84 | 21.49 |
| Repeated | 15.28 | 6.47 | 38.36 | 91.09 | 0.92 | 20.15 | 15.92 | 21.50 |

The fit over volume was repeated without an outer volume.

| Fit | B (GPa) | α volume (10⁻⁶/K) |
| --- | --- | --- |
| All volumes | 15.27 | 104.98 |
| Without the smallest | 14.90 | 106.44 |
| Without the largest | 15.90 | 98.53 |

| Value | Source | Arithmetic | Change |
| --- | --- | --- | --- |
| Volume expansion, first order (10⁻⁶/K) | supercell, mesh and strain | 91.09 − 90.22 | 0.87 |
| Volume expansion, first order (10⁻⁶/K) | the two theories | 104.98 − 90.22 | 14.76 |
| Volume expansion, quasi-harmonic over volume (10⁻⁶/K) | the two theories | 90.22 − 104.98 | −14.76 |
| Volume expansion, quasi-harmonic over volume (10⁻⁶/K) | the fit's range | 98.53 − 104.98 | −6.45 |
| Grüneisen parameter, αBV/Cv | supercell, mesh and strain | 0.92 − 0.91 | 0.01 |
| Grüneisen parameter, αBV/Cv | the two theories | 14.76 × 0.0101, which is BV/Cv in 10⁶ K | 0.15 |
| Cp (J/(K mol of atoms)) | supercell, mesh and strain | 15.92 − 15.84 | 0.08 |
| Cp (J/(K mol of atoms)) | the expansion's bar | 2 × 14.79/141.80 × 0.53, which is Cp − Cv; 141.80 is the sum of the principal expansions without their signs | 0.11 |
| Vibrational entropy (J/(K mol of atoms)) | supercell, mesh and strain | 21.50 − 21.49 | 0.01 |
| Static bulk modulus (GPa) | supercell, mesh and strain | 20.15 − 20.17 | −0.02 |
| Bulk modulus, quasi-harmonic over volume (GPa) | the fit's range | 15.90 − 15.27 | 0.63 |

A value's bar is the root of the sum of the squares of its changes, and at least one in the last place that is printed.

### The polymorph's values

| At 300 K | Value | Error bar | The bar covers |
| --- | --- | --- | --- |
| Volume expansion, first order (10⁻⁶/K) | 90.2 | ±14.8 | supercell, mesh and strain; the two theories |
| Volume expansion, quasi-harmonic over volume (10⁻⁶/K) | 105.0 | ±16.1 | the two theories; the fit's range |
| Grüneisen parameter, αBV/Cv | 0.91 | ±0.15 | supercell, mesh and strain; the two theories |
| Cp (J/(K mol of atoms)) | 15.84 | ±0.14 | supercell, mesh and strain; the expansion's bar |
| Vibrational entropy (J/(K mol of atoms)) | 21.49 | ±0.01 | supercell, mesh and strain |
| Static bulk modulus (GPa) | 20.2 | ±0.1 | supercell, mesh and strain |
| Bulk modulus, quasi-harmonic over volume (GPa) | 15.3 | ±0.6 | the fit's range |
| Cp (J/(g K)) | 0.510 | ±0.004 | supercell, mesh and strain; the expansion's bar |
| Debye temperature of the hot limit, from the mean square frequency (K) | 2074 | not calculated | nothing |

The linear expansion of S22 at 300 K, to first order and in 10⁻⁶/K, is:

| Run | Along a | Along b | Along c | Least principal value | Middle | Greatest |
| --- | --- | --- | --- | --- | --- | --- |
| Main | 8.4 | 29.2 | 27.4 | −25.8 | 10.6 | 105.4 |
| Repeated with other settings | 15.3 | 6.5 | 38.4 | −47.2 | 14.4 | 123.9 |

As a test, six supercells were drawn from the harmonic phonons' own distribution of displacements, with zero-point motion. This is the rms force that the harmonic constants miss in them, as a share of the whole, at the first of 100, 300 and 600 K where it passes 40%. The test's supercell is smaller than the phonons', and has harmonic constants of its own. A large share need not shift an element's mean frequency much.

| T (K) | All atoms of S22 | H | N | O | K | Zn | Cs | Au |
| --- | --- | --- | --- | --- | --- | --- | --- | --- |
| 100 | 39% | 47% | 21% | 41% | 27% | 26% | 27% | 17% |
| 300 | 48% | 49% | 29% | 52% | 45% | 43% | 49% | 27% |

No bar covers anharmonicity beyond the quasi-harmonic level or the functional's error. In S22 48% of the rms force at 300 K isn't harmonic, so its values at that temperature and above are rough. For H in S22 47% of the rms force isn't harmonic at 100 K, so that element's motion is rough from there. No separate long-range electric term is added to the phonons, so the splitting of longitudinal from transverse optical modes is missing at Γ and rough near it. Values above room temperature assume that the phase survives.

## Inelastic neutron scattering of polymorph S22

The phonons here are calculated in the learned interatomic potential that was used for the structure search.

A neutron that creates a phonon loses that phonon's energy, so the scattering at each momentum transfer Q maps the spectrum. For one mode of angular frequency ω and eigenvector e, the strength is |Σ b·exp(−Q·U·Q/2)·(Q·e)/√m|²·(n + 1)·ħ/(2ω). Σ runs over the primitive cell's N atoms, b is the natural element's coherent scattering length in pymatgen's table, U the atom's mean square displacement, m its mass and n the mode's occupation. The dynamical matrix is taken at Q with the atoms' positions in its phases, so e already holds the phase factor through which the atoms interfere. S(Q, E) is the sum of the strengths in an energy bin, averaged over the directions of Q, and divided by N and by the bin's width. Modes under 0.1 THz are left out.

### Polymorph S22

The phonons are the learned potential's, from a supercell of 3180 atoms. In each of 40 shells of Q, 0.25 1/Å thick, 100 vectors were drawn at random. The table gives S(Q, E) in thousandths of fm² per meV and atom, averaged over ranges of Q in 1/Å. Empty rows are skipped. Below the optical modes the scattering comes from few of the vectors, and is the least sure. Warming fills the low modes, but its thermal factor also weakens every one-phonon line, so the warm spectrum can lie under the cold one at high energies.

| Energy (meV) | 20 K, Q 0 to 2 | 20 K, Q 2 to 4 | 20 K, Q 4 to 6 | 20 K, Q 6 to 8 | 20 K, Q 8 to 10 | 300 K, Q 2 to 10 |
| --- | --- | --- | --- | --- | --- | --- |
| 0.0 to 2.6 | 5.9 | 35.8 | 107.9 | 214.6 | 214.2 | 467.0 |
| 2.6 to 5.2 | 11.6 | 67.3 | 186.1 | 344.2 | 423.0 | 501.4 |
| 5.2 to 7.8 | 10.2 | 56.2 | 153.5 | 291.4 | 337.5 | 276.8 |
| 7.8 to 10.4 | 10.8 | 52.5 | 143.1 | 265.3 | 301.3 | 184.5 |
| 10.4 to 13.0 | 13.6 | 65.3 | 168.7 | 300.4 | 354.5 | 170.6 |
| 13.0 to 15.6 | 8.3 | 42.6 | 109.2 | 202.5 | 239.1 | 102.4 |
| 15.6 to 18.1 | 7.0 | 35.9 | 83.7 | 154.9 | 187.3 | 72.2 |
| 18.1 to 20.7 | 4.2 | 25.5 | 63.2 | 107.2 | 130.4 | 48.3 |
| 20.7 to 23.3 | 2.6 | 19.5 | 44.5 | 77.0 | 96.0 | 32.8 |
| 23.3 to 25.9 | 1.3 | 12.7 | 32.4 | 49.8 | 62.3 | 23.1 |
| 25.9 to 28.5 | 0.7 | 8.7 | 20.4 | 27.6 | 34.9 | 14.0 |
| 28.5 to 31.1 | 0.4 | 4.8 | 14.9 | 17.6 | 23.8 | 8.7 |
| 31.1 to 33.7 | 0.8 | 5.7 | 16.5 | 22.4 | 29.1 | 8.8 |
| 33.7 to 36.3 | 0.4 | 5.3 | 17.9 | 21.1 | 29.5 | 10.2 |
| 36.3 to 38.9 | 0.3 | 4.7 | 14.1 | 20.7 | 26.9 | 9.4 |
| 38.9 to 41.5 | 0.1 | 2.2 | 6.7 | 9.5 | 12.5 | 4.2 |
| 41.5 to 44.1 | 0.5 | 3.7 | 10.5 | 15.4 | 21.3 | 6.0 |
| 44.1 to 46.7 | 0.3 | 4.7 | 13.0 | 15.2 | 22.2 | 7.6 |
| 46.7 to 49.3 | 0.4 | 5.4 | 14.6 | 17.9 | 25.6 | 8.5 |
| 49.3 to 51.8 | 0.5 | 5.4 | 14.6 | 16.9 | 24.5 | 8.1 |
| 51.8 to 54.4 | 0.5 | 5.2 | 15.1 | 19.7 | 27.1 | 8.4 |
| 54.4 to 57.0 | 0.5 | 5.6 | 14.0 | 18.0 | 26.4 | 8.0 |
| 57.0 to 59.6 | 0.1 | 1.7 | 4.7 | 6.7 | 9.7 | 2.5 |
| 59.6 to 62.2 | 0.2 | 1.7 | 4.6 | 6.2 | 9.1 | 2.8 |
| 62.2 to 64.8 | 0.1 | 1.6 | 4.0 | 5.4 | 8.2 | 1.9 |
| 64.8 to 67.4 | 0.2 | 2.6 | 8.5 | 12.5 | 16.1 | 4.4 |
| 67.4 to 70.0 | 0.2 | 3.3 | 11.3 | 17.7 | 23.1 | 6.2 |
| 70.0 to 72.6 | 0.1 | 1.1 | 3.6 | 5.3 | 7.2 | 2.0 |
| 72.6 to 75.2 | 0.2 | 1.1 | 2.9 | 5.0 | 7.1 | 1.5 |
| 80.4 to 83.0 | 0.9 | 5.0 | 8.6 | 9.5 | 7.9 | 2.9 |
| 83.0 to 85.5 | 1.0 | 6.2 | 12.0 | 15.1 | 15.7 | 5.6 |
| 85.5 to 88.1 | 0.3 | 2.6 | 5.9 | 6.9 | 7.4 | 2.3 |
| 88.1 to 90.7 | 1.2 | 6.8 | 27.0 | 36.6 | 39.6 | 8.7 |
| 90.7 to 93.3 | 1.2 | 6.7 | 17.8 | 22.4 | 23.8 | 7.0 |
| 93.3 to 95.9 | 1.0 | 5.0 | 10.7 | 13.8 | 13.5 | 4.1 |
| 95.9 to 98.5 | 0.1 | 0.6 | 2.8 | 4.0 | 5.0 | 1.0 |
| 98.5 to 101.1 | 0.9 | 4.6 | 8.0 | 10.5 | 9.9 | 3.9 |
| 101.1 to 103.7 | 2.1 | 16.0 | 38.4 | 53.9 | 68.3 | 17.0 |
| 103.7 to 106.3 | 1.2 | 8.6 | 20.6 | 28.3 | 34.6 | 8.8 |
| 106.3 to 108.9 | 1.4 | 8.6 | 15.2 | 16.9 | 16.8 | 6.0 |
| 111.5 to 114.1 | 0.6 | 4.0 | 7.9 | 10.6 | 9.5 | 3.2 |
| 114.1 to 116.7 | 1.1 | 4.5 | 9.2 | 11.0 | 10.8 | 3.9 |
| 116.7 to 119.2 | 1.3 | 7.2 | 12.8 | 16.1 | 15.6 | 5.4 |
| 119.2 to 121.8 | 0.6 | 3.8 | 6.9 | 8.8 | 8.4 | 3.4 |
| 121.8 to 124.4 | 0.5 | 4.2 | 8.6 | 11.1 | 9.0 | 3.6 |
| 124.4 to 127.0 | 1.0 | 4.0 | 7.1 | 9.0 | 9.4 | 3.6 |
| 129.6 to 132.2 | 1.8 | 8.3 | 17.5 | 23.7 | 24.8 | 7.9 |
| 132.2 to 134.8 | 0.7 | 2.0 | 7.5 | 10.2 | 13.5 | 2.4 |
| 134.8 to 137.4 | 0.7 | 3.6 | 6.8 | 8.5 | 8.4 | 2.8 |
| 137.4 to 140.0 | 0.6 | 3.4 | 6.7 | 8.8 | 8.3 | 3.3 |
| 140.0 to 142.6 | 0.6 | 3.3 | 6.6 | 8.6 | 8.4 | 3.3 |
| 165.9 to 168.5 | 0.2 | 2.6 | 4.1 | 7.3 | 13.0 | 2.2 |
| 168.5 to 171.1 | 0.2 | 3.2 | 5.0 | 8.8 | 15.0 | 2.6 |
| 171.1 to 173.7 | 0.3 | 4.4 | 6.9 | 12.2 | 21.6 | 3.7 |
| 176.3 to 178.9 | 0.1 | 1.6 | 2.7 | 4.3 | 8.3 | 1.4 |
| 178.9 to 181.5 | 0.2 | 3.0 | 4.6 | 7.6 | 14.0 | 2.4 |
| 181.5 to 184.1 | 0.1 | 1.9 | 3.1 | 5.1 | 9.4 | 1.6 |
| 186.6 to 189.2 | 0.1 | 1.2 | 1.8 | 3.3 | 6.1 | 1.0 |
| 189.2 to 191.8 | 0.1 | 2.0 | 2.9 | 5.0 | 9.9 | 1.6 |
| 204.8 to 207.4 | 0.1 | 0.3 | 0.3 | 0.5 | 0.6 | 0.2 |
| 207.4 to 210.0 | 0.5 | 2.4 | 3.8 | 5.3 | 4.8 | 1.8 |
| 391.4 to 394.0 | 0.2 | 1.1 | 2.3 | 4.0 | 3.8 | 1.2 |
| 394.0 to 396.6 | 0.0 | 0.0 | 0.0 | 0.0 | 0.0 | 0.0 |
| 417.4 to 419.9 | 0.0 | 0.3 | 0.6 | 0.7 | 0.9 | 0.3 |
| 419.9 to 422.5 | 0.1 | 0.8 | 1.6 | 2.6 | 3.0 | 0.8 |
| 427.7 to 430.3 | 0.2 | 0.9 | 1.9 | 3.5 | 3.7 | 1.1 |
| 430.3 to 432.9 | 0.2 | 1.1 | 2.4 | 4.1 | 4.3 | 1.1 |
| 435.5 to 438.1 | 0.2 | 1.0 | 2.2 | 3.4 | 3.9 | 1.2 |
| 440.7 to 443.3 | 0.2 | 0.9 | 2.1 | 3.7 | 3.7 | 1.1 |
| 451.1 to 453.6 | 0.6 | 2.7 | 6.1 | 9.8 | 10.9 | 3.4 |
| 453.6 to 456.2 | 0.0 | 0.0 | 0.1 | 0.2 | 0.1 | 0.0 |
| 458.8 to 461.4 | 0.2 | 0.9 | 2.0 | 3.3 | 3.7 | 1.0 |
| 461.4 to 464.0 | 0.2 | 0.9 | 2.0 | 3.5 | 3.2 | 1.2 |
| 466.6 to 469.2 | 0.2 | 0.8 | 1.8 | 3.0 | 2.7 | 0.7 |

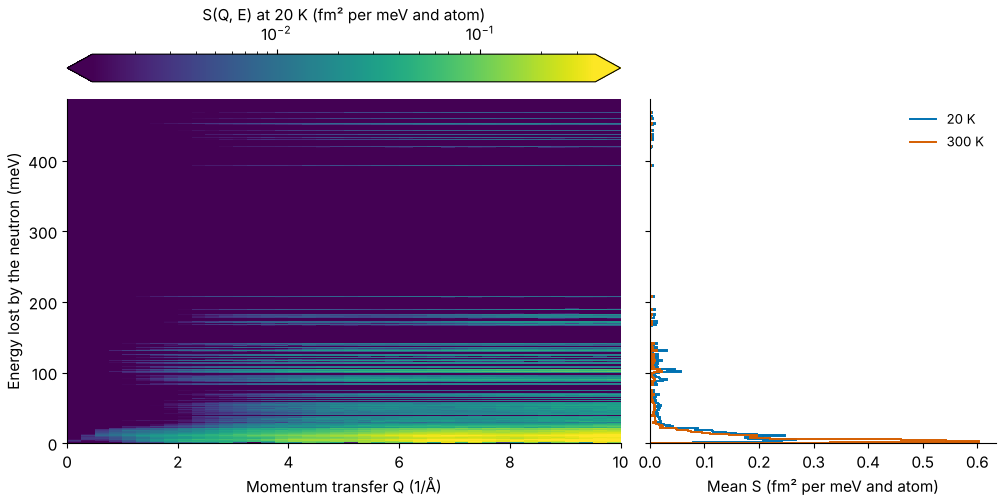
The coherent one-phonon scattering by a powder of S22 at 20 K (left, on a logarithmic scale), and its mean over Q from 2 to 10 1/Å at two temperatures (right). The speckle comes from sampling 100 vectors in each shell of Q.

These are the peaks of the mean spectrum at 20 K. A peak is a bin, 1.30 meV wide, that stands over three combined standard errors above the dip between it and any higher one. The search starts after the first bin that lies wholly above 0.1 THz, and at most the ten highest are listed.

| Energy (meV) | THz | S (fm² per meV and atom) | Standard error of S over ten batches of directions |
| --- | --- | --- | --- |
| 4.5 | 1.10 | 0.2683 | ±0.0019 |
| 11.0 | 2.66 | 0.2475 | ±0.0029 |
| 21.4 | 5.17 | 0.0885 | ±0.0008 |
| 24.0 | 5.80 | 0.0422 | ±0.0006 |
| 30.5 | 7.36 | 0.0207 | ±0.0007 |
| 90.1 | 21.78 | 0.0316 | ±0.0002 |
| 101.7 | 24.60 | 0.0562 | ±0.0004 |
| 104.3 | 25.23 | 0.0460 | ±0.0004 |
| 117.3 | 28.36 | 0.0213 | ±0.0002 |
| 131.6 | 31.81 | 0.0310 | ±0.0004 |

### Limits

As a test, six supercells were drawn from the harmonic phonons' own distribution of displacements, with zero-point motion. This is the rms force that the harmonic constants miss in them, as a share of the whole, at the first of 100, 300 and 600 K where it passes 40%. The test's supercell is smaller than the phonons', and has harmonic constants of its own. A large share need not shift an element's mean frequency much.

| T (K) | All atoms of S22 | H | N | O | K | Zn | Cs | Au |
| --- | --- | --- | --- | --- | --- | --- | --- | --- |
| 100 | 39% | 47% | 21% | 41% | 27% | 26% | 27% | 17% |
| 300 | 48% | 49% | 29% | 52% | 45% | 43% | 49% | 27% |

The bars cover the sampling alone. Incoherent scattering, absorption, scattering by several phonons and the modes' widths are left out, as is which Q and E an instrument can reach. In S22 48% of the rms force at 300 K isn't harmonic, so its values at that temperature and above are rough. For H in S22 47% of the rms force isn't harmonic at 100 K, so that element's motion is rough from there. No separate long-range electric term is added to the phonons, so the splitting of longitudinal from transverse optical modes is missing at Γ and rough near it. Ordinary hydrogen scatters mostly incoherently, so a measured spectrum would follow its own motion instead.

## Powder patterns and thermal motion of polymorph S22

DFT here is VASP in r²SCAN+rVV10.

The phonons here are calculated in the learned interatomic potential that was used for the structure search.

A powder pattern is how a laboratory would recognise the phase. The lines' places follow from the cell by Bragg's law, λ = 2d sin θ, and their strengths from the structure factor F = Σ f·exp(−2π² g·U·g)·exp(2πi g·r), summed over the atoms. Here g is the reciprocal vector of length 1/d, r an atom's place, U its tensor of mean square displacements, and f its scattering strength. For X-rays f starts at the atomic number and falls with sin θ/λ, and for neutrons it's a fixed length, which doesn't grow with the atomic number. Both come from standard tables for neutral, natural atoms. The wavelength is set to λ = 1.5406 Å (copper Kα₁) throughout.

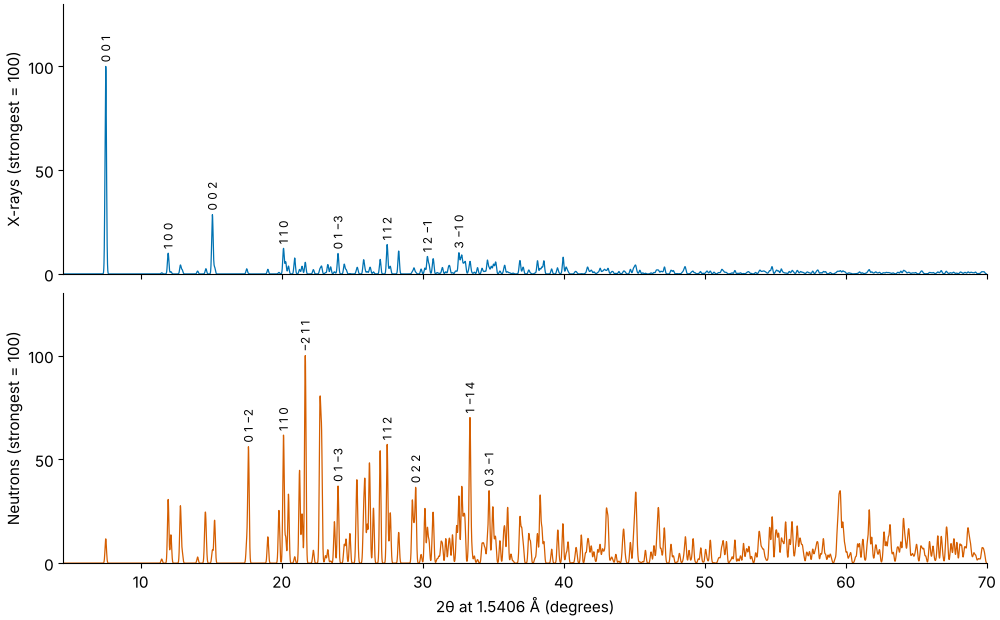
The calculated powder pattern of S22, for X-rays (top) and neutrons (bottom). Lines are given a full width of 0.12°, and some strong peaks are labelled, in the conventional cell of S22, by the reflection that adds the most at their top.

### Polymorph S22

DFT's static cell, in P1, has a = 8.383, b = 8.617 and c = 11.830 Å, with α = 95.7°, β = 97.5° and γ = 116.8°. The thermal strain comes from the learned potential's phonons in twelve strained cells. To first order it is the elastic compliance times Σ E·γ/V, where E is a mode's energy with its zero-point part, γ its Grüneisen tensor and V the volume. At 300 K that gives 0.43%, 0.98% and 1.03% along a, b and c. The cell then has a = 8.419, b = 8.702 and c = 11.952 Å, with α = 93.9°, β = 97.4° and γ = 116.8°, which is 3.1% larger in volume. The fractional coordinates are left as DFT's.

#### Thermal motion

An atom of mass m has U = Σ E·e·e*/(m·ω²), averaged over the mesh's wave vectors and summed over the branches, where E is a mode's energy with its zero-point part and e the atom's part of its eigenvector. These come from the learned potential's harmonic phonons, on a mesh of 8×8×4. A finite mesh misses a little of the longest waves' motion. At 300 K the distinct sites have the following, in Å², with B = 8π²U for the mean.

| Element and Wyckoff letter | x | y | z | Least U | Middle | Greatest | Mean U | B |
| --- | --- | --- | --- | --- | --- | --- | --- | --- |
| H a | 0.7250 | 0.4480 | 0.3331 | 0.0249 | 0.0400 | 0.0483 | 0.0378 | 2.98 |
| H a | 0.8544 | 0.8285 | 0.1833 | 0.0274 | 0.0340 | 0.0434 | 0.0350 | 2.76 |
| H a | 0.8079 | 0.9960 | 0.7556 | 0.0311 | 0.0383 | 0.0499 | 0.0398 | 3.14 |
| H a | 0.9663 | 0.6624 | 0.8064 | 0.0252 | 0.0433 | 0.0495 | 0.0393 | 3.11 |
| H a | 0.0750 | 0.2366 | 0.2027 | 0.0234 | 0.0326 | 0.0536 | 0.0365 | 2.88 |
| H a | 0.2945 | 0.0420 | 0.0831 | 0.0234 | 0.0342 | 0.0450 | 0.0342 | 2.70 |
| H a | 0.2855 | 0.1880 | 0.7869 | 0.0278 | 0.0524 | 0.0851 | 0.0551 | 4.35 |
| H a | 0.7745 | 0.5574 | 0.2261 | 0.0295 | 0.0363 | 0.0460 | 0.0373 | 2.94 |
| H a | 0.4139 | 0.3999 | 0.1622 | 0.0224 | 0.0350 | 0.0546 | 0.0373 | 2.95 |
| H a | 0.2466 | 0.7285 | 0.1550 | 0.0198 | 0.0394 | 0.0582 | 0.0391 | 3.09 |
| H a | 0.5713 | 0.7924 | 0.8948 | 0.0222 | 0.0431 | 0.0497 | 0.0383 | 3.03 |
| H a | 0.0424 | 0.4523 | 0.8604 | 0.0236 | 0.0348 | 0.0427 | 0.0337 | 2.66 |
| N a | 0.4761 | 0.3899 | 0.4121 | 0.0181 | 0.0253 | 0.0480 | 0.0304 | 2.40 |
| N a | 0.5317 | 0.6388 | 0.6493 | 0.0194 | 0.0229 | 0.0410 | 0.0278 | 2.19 |
| N a | 0.6600 | 0.9933 | 0.2777 | 0.0211 | 0.0253 | 0.0317 | 0.0260 | 2.06 |
| N a | 0.1826 | 0.9840 | 0.2559 | 0.0202 | 0.0273 | 0.0307 | 0.0261 | 2.06 |
| N a | 0.9577 | 0.2328 | 0.6387 | 0.0247 | 0.0269 | 0.0315 | 0.0277 | 2.19 |
| N a | 0.2300 | 0.8577 | 0.6865 | 0.0190 | 0.0228 | 0.0320 | 0.0246 | 1.94 |
| O a | 0.7914 | 0.9580 | 0.8311 | 0.0198 | 0.0289 | 0.0309 | 0.0265 | 2.09 |
| O a | 0.7606 | 0.7115 | 0.1424 | 0.0157 | 0.0216 | 0.0277 | 0.0217 | 1.71 |
| O a | 0.0514 | 0.3312 | 0.1801 | 0.0150 | 0.0183 | 0.0280 | 0.0204 | 1.61 |
| O a | 0.0009 | 0.6304 | 0.8787 | 0.0179 | 0.0224 | 0.0252 | 0.0218 | 1.72 |
| O a | 0.3999 | 0.2929 | 0.8191 | 0.0162 | 0.0188 | 0.0309 | 0.0220 | 1.73 |
| O a | 0.2868 | 0.0275 | 0.9987 | 0.0160 | 0.0185 | 0.0267 | 0.0204 | 1.61 |
| O a | 0.3307 | 0.0826 | 0.2295 | 0.0248 | 0.0324 | 0.0811 | 0.0461 | 3.64 |
| O a | 0.7496 | 0.1219 | 0.3559 | 0.0227 | 0.0608 | 0.0759 | 0.0531 | 4.19 |
| O a | 0.0676 | 0.7430 | 0.6708 | 0.0230 | 0.0270 | 0.0790 | 0.0430 | 3.40 |
| O a | 0.1035 | 0.2228 | 0.6459 | 0.0253 | 0.0448 | 0.0531 | 0.0411 | 3.24 |
| O a | 0.6312 | 0.3973 | 0.4405 | 0.0214 | 0.0301 | 0.0976 | 0.0497 | 3.93 |
| O a | 0.6302 | 0.5913 | 0.7072 | 0.0323 | 0.0363 | 0.0554 | 0.0413 | 3.26 |
| O a | 0.8103 | 0.0951 | 0.6371 | 0.0258 | 0.0312 | 0.0338 | 0.0303 | 2.39 |
| O a | 0.2951 | 0.9272 | 0.6046 | 0.0214 | 0.0418 | 0.0567 | 0.0399 | 3.15 |
| O a | 0.3557 | 0.3131 | 0.4675 | 0.0273 | 0.0377 | 0.0533 | 0.0394 | 3.11 |
| O a | 0.5717 | 0.7130 | 0.5659 | 0.0174 | 0.0548 | 0.0762 | 0.0495 | 3.91 |
| O a | 0.5804 | 0.8385 | 0.2940 | 0.0216 | 0.0422 | 0.0827 | 0.0488 | 3.86 |
| O a | 0.0576 | 0.0289 | 0.2513 | 0.0246 | 0.0326 | 0.0430 | 0.0334 | 2.64 |
| O a | 0.6503 | 0.0171 | 0.1710 | 0.0227 | 0.0288 | 0.0530 | 0.0349 | 2.75 |
| O a | 0.3770 | 0.6089 | 0.6763 | 0.0158 | 0.0307 | 0.0337 | 0.0267 | 2.11 |
| O a | 0.9565 | 0.3752 | 0.6326 | 0.0293 | 0.0442 | 0.0717 | 0.0484 | 3.82 |
| O a | 0.1550 | 0.8402 | 0.2848 | 0.0253 | 0.0528 | 0.0660 | 0.0480 | 3.79 |
| O a | 0.4493 | 0.4626 | 0.3307 | 0.0208 | 0.0301 | 0.0779 | 0.0429 | 3.39 |
| O a | 0.3321 | 0.9076 | 0.7863 | 0.0221 | 0.0293 | 0.0405 | 0.0306 | 2.42 |
| O a | 0.2705 | 0.6788 | 0.0861 | 0.0138 | 0.0190 | 0.0250 | 0.0193 | 1.52 |
| O a | 0.7095 | 0.3166 | 0.0233 | 0.0170 | 0.0274 | 0.0321 | 0.0255 | 2.01 |
| O a | 0.3969 | 0.4198 | 0.0829 | 0.0139 | 0.0188 | 0.0241 | 0.0189 | 1.50 |
| O a | 0.8003 | 0.4777 | 0.2713 | 0.0193 | 0.0249 | 0.0349 | 0.0264 | 2.08 |
| O a | 0.1180 | 0.3947 | 0.8789 | 0.0177 | 0.0200 | 0.0234 | 0.0204 | 1.61 |
| O a | 0.4688 | 0.7127 | 0.9261 | 0.0169 | 0.0187 | 0.0240 | 0.0198 | 1.57 |
| K a | 0.5896 | 0.2573 | 0.6478 | 0.0246 | 0.0291 | 0.0466 | 0.0335 | 2.64 |
| Zn a | 0.3291 | 0.4771 | 0.8059 | 0.0151 | 0.0156 | 0.0441 | 0.0250 | 1.97 |
| Zn a | 0.1411 | 0.3996 | 0.0425 | 0.0153 | 0.0193 | 0.0282 | 0.0209 | 1.65 |
| Zn a | 0.2702 | 0.7883 | 0.9360 | 0.0142 | 0.0235 | 0.0245 | 0.0208 | 1.64 |
| Zn a | 0.4689 | 0.2759 | 0.9775 | 0.0139 | 0.0181 | 0.0274 | 0.0198 | 1.56 |
| Zn a | 0.5197 | 0.6958 | 0.0966 | 0.0146 | 0.0209 | 0.0356 | 0.0237 | 1.87 |
| Zn a | 0.7998 | 0.2802 | 0.1688 | 0.0163 | 0.0251 | 0.0332 | 0.0249 | 1.96 |
| Cs a | 0.9093 | 0.8638 | 0.4705 | 0.0227 | 0.0258 | 0.0506 | 0.0330 | 2.61 |
| Cs a | 0.1691 | 0.5556 | 0.4332 | 0.0220 | 0.0270 | 0.0771 | 0.0420 | 3.32 |
| Au a | 0.0375 | 0.0026 | 0.9202 | 0.0133 | 0.0206 | 0.0299 | 0.0212 | 1.68 |
| Au a | 0.8716 | 0.6693 | 0.0052 | 0.0155 | 0.0168 | 0.0250 | 0.0191 | 1.51 |
| Au a | 0.7488 | 0.1422 | 0.9241 | 0.0156 | 0.0188 | 0.0226 | 0.0190 | 1.50 |

| T (K) | Mean U of H | Mean U of N | Mean U of O | Mean U of K | Mean U of Zn | Mean U of Cs | Mean U of Au |
| --- | --- | --- | --- | --- | --- | --- | --- |
| 0 | 0.0179 | 0.0041 | 0.0057 | 0.0048 | 0.0027 | 0.0029 | 0.0016 |
| 100 | 0.0231 | 0.0101 | 0.0128 | 0.0120 | 0.0080 | 0.0128 | 0.0068 |
| 200 | 0.0305 | 0.0185 | 0.0230 | 0.0226 | 0.0152 | 0.0251 | 0.0132 |
| 300 | 0.0386 | 0.0271 | 0.0337 | 0.0335 | 0.0225 | 0.0375 | 0.0198 |
| 400 | 0.0473 | 0.0358 | 0.0445 | 0.0444 | 0.0299 | 0.0500 | 0.0263 |
| 600 | 0.0655 | 0.0532 | 0.0662 | 0.0664 | 0.0447 | 0.0749 | 0.0395 |
| 900 | 0.0941 | 0.0794 | 0.0990 | 0.0994 | 0.0670 | 0.1124 | 0.0591 |

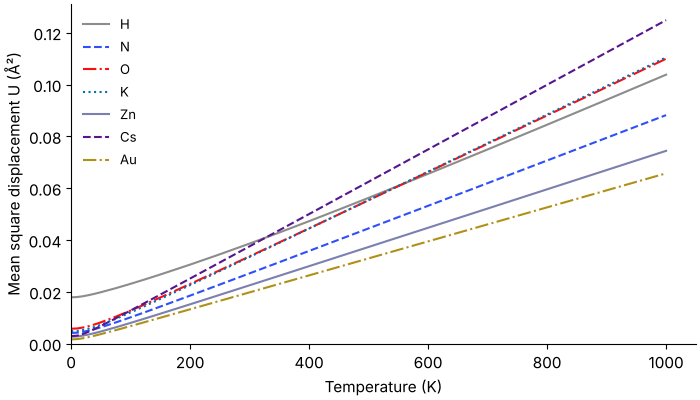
The harmonic mean square displacement along one direction in S22, averaged over directions and over each element's atoms. What remains at 0 K is zero-point motion.

#### The strongest X-ray line, worked through

For 0 0 1, d = 11.7322 Å, so 2θ = 7.53° and sin θ/λ = 0.0426 per Å. Each element's sum is over its atoms in the calculated cell of 60, and holds their phases and thermal factors.

| Element | f (electrons) | Sum, real part | Imaginary part |
| --- | --- | --- | --- |
| H | 0.97 | 4.323 | 1.603 |
| N | 6.83 | −2.676 | 0.016 |
| O | 7.85 | 0.391 | 0.236 |
| K | 18.40 | −0.596 | −0.797 |
| Zn | 29.56 | 4.513 | 0.234 |
| Cs | 53.90 | −1.890 | 0.590 |
| Au | 78.21 | 2.755 | −0.904 |

Adding f times each sum gives |F| = 229.1 electrons. The line's strength is |F|² times the number of equivalent reflections, 2, times the Lorentz and polarisation factor (1 + cos²2θ)/(sin²θ·cos θ) = 461.0. Neutrons have the same form without the factor 1 + cos²2θ.

#### Lines

From 2θ = 3.1° to 70°, 497 distinct reflections reach 1% of the strongest for X-rays or for neutrons. These are the 150 strongest. Reflections that overlap are listed apart.

| h k l | d (Å) | 2θ (°) | Equivalents | X-ray F (electrons) | X-ray strength (strongest = 100) | Neutron F (fm) | Neutron strength (strongest = 100) |
| --- | --- | --- | --- | --- | --- | --- | --- |
| 0 0 1 | 11.7322 | 7.53 | 2 | 229.1 | 100.0 | 10.8 | 11.7 |
| 1 0 0 | 7.3967 | 11.96 | 2 | 115.5 | 10.0 | 27.8 | 30.7 |
| 1 −1 0 | 7.2788 | 12.15 | 2 | 38.4 | 1.1 | 18.8 | 13.6 |
| 0 1 −1 | 6.8980 | 12.82 | 2 | 80.7 | 4.2 | 28.2 | 27.4 |
| 1 −1 1 | 6.0744 | 14.57 | 2 | 11.6 | 0.1 | 24.8 | 16.5 |
| 0 1 1 | 6.0496 | 14.63 | 2 | 70.8 | 2.5 | 21.9 | 12.7 |
| 0 0 2 | 5.8661 | 15.09 | 2 | 247.3 | 28.6 | 15.7 | 6.1 |
| 1 0 1 | 5.8067 | 15.25 | 2 | 83.9 | 3.2 | 29.0 | 20.6 |
| 1 0 −2 | 5.0567 | 17.52 | 2 | 84.7 | 2.5 | 22.7 | 9.6 |
| 0 1 −2 | 5.0215 | 17.65 | 2 | 20.8 | 0.1 | 55.0 | 55.6 |
| −1 1 2 | 4.6619 | 19.02 | 2 | 87.6 | 2.2 | 28.2 | 12.7 |
| 1 −1 2 | 4.4785 | 19.81 | 2 | 52.6 | 0.7 | 41.6 | 25.4 |
| 1 1 −1 | 4.4071 | 20.13 | 2 | 122.3 | 3.9 | 35.7 | 18.1 |
| 1 1 0 | 4.4069 | 20.13 | 2 | 180.3 | 8.4 | 55.3 | 43.4 |
| 0 1 2 | 4.3738 | 20.29 | 2 | 150.7 | 5.8 | 29.6 | 12.3 |
| 1 −2 0 | 4.3322 | 20.48 | 2 | 123.3 | 3.8 | 49.1 | 33.2 |
| 1 0 2 | 4.2421 | 20.92 | 2 | 179.5 | 7.7 | 15.3 | 3.1 |
| 2 −1 0 | 4.1739 | 21.27 | 2 | 96.6 | 2.2 | 59.1 | 44.6 |
| 1 −2 1 | 4.1396 | 21.45 | 2 | 127.7 | 3.7 | 43.3 | 23.6 |
| −2 1 1 | 4.0966 | 21.68 | 2 | 158.9 | 5.6 | 90.1 | 100.0 |
| −1 2 1 | 3.9924 | 22.25 | 2 | 99.5 | 2.1 | 23.0 | 6.2 |
| 0 0 3 | 3.9107 | 22.72 | 2 | 107.7 | 2.3 | 80.9 | 73.6 |
| 1 1 −2 | 3.8921 | 22.83 | 2 | 128.2 | 3.3 | 63.4 | 44.9 |
| 1 1 1 | 3.8917 | 22.83 | 2 | 39.6 | 0.3 | 35.0 | 13.6 |
| 0 2 −1 | 3.8186 | 23.28 | 2 | 153.8 | 4.5 | 24.5 | 6.5 |
| 1 0 −3 | 3.7446 | 23.74 | 2 | 75.0 | 1.0 | 44.0 | 20.0 |
| 0 1 −3 | 3.7055 | 24.00 | 2 | 229.5 | 9.4 | 59.8 | 36.2 |
| 2 −2 0 | 3.6394 | 24.44 | 2 | 164.5 | 4.7 | 29.8 | 8.7 |
| −2 1 2 | 3.6201 | 24.57 | 2 | 109.8 | 2.1 | 34.2 | 11.3 |
| 1 −2 2 | 3.5816 | 24.84 | 2 | 32.0 | 0.2 | 38.8 | 14.2 |
| −2 2 1 | 3.5171 | 25.30 | 2 | 77.5 | 1.0 | 50.1 | 23.0 |
| 0 2 1 | 3.5095 | 25.36 | 2 | 99.5 | 1.6 | 49.1 | 21.9 |
| 0 2 −2 | 3.4490 | 25.81 | 2 | 206.1 | 6.5 | 49.1 | 21.2 |
| 2 −2 1 | 3.4363 | 25.91 | 2 | 110.1 | 1.9 | 64.7 | 36.6 |
| 2 0 −2 | 3.4157 | 26.07 | 2 | 85.9 | 1.1 | 45.9 | 18.2 |
| −1 2 2 | 3.3956 | 26.22 | 2 | 90.9 | 1.2 | 72.8 | 45.3 |
| 1 −1 3 | 3.3875 | 26.29 | 2 | 132.1 | 2.6 | 27.0 | 6.2 |
| 2 0 1 | 3.3594 | 26.51 | 2 | 82.1 | 1.0 | 56.3 | 26.5 |
| 0 1 3 | 3.3013 | 26.99 | 2 | 223.8 | 7.0 | 81.8 | 54.1 |
| 1 1 2 | 3.2429 | 27.48 | 2 | 257.9 | 9.0 | 81.5 | 51.8 |
| 2 −1 2 | 3.2172 | 27.71 | 2 | 158.6 | 3.3 | 54.9 | 23.2 |
| −2 2 2 | 3.1511 | 28.30 | 2 | 295.2 | 11.0 | 44.7 | 14.8 |
| −2 1 3 | 3.0492 | 29.27 | 2 | 89.8 | 1.0 | 65.0 | 29.3 |
| 2 −2 2 | 3.0372 | 29.38 | 2 | 155.9 | 2.8 | 47.6 | 15.6 |
| 0 2 2 | 3.0248 | 29.51 | 2 | 81.8 | 0.8 | 72.2 | 35.6 |
| 0 2 −3 | 2.9607 | 30.16 | 2 | 158.8 | 2.8 | 62.5 | 25.6 |
| 1 2 −1 | 2.9443 | 30.33 | 2 | 272.9 | 8.1 | 50.5 | 16.5 |
| 0 0 4 | 2.9331 | 30.45 | 2 | 198.2 | 4.3 | 39.7 | 10.1 |
| 1 0 −4 | 2.9104 | 30.69 | 2 | 133.6 | 1.9 | 41.7 | 11.0 |
| 1 2 0 | 2.9048 | 30.76 | 2 | 220.9 | 5.2 | 48.5 | 14.8 |
| 2 1 0 | 2.8556 | 31.30 | 2 | 62.0 | 0.4 | 38.6 | 9.1 |
| 1 −3 1 | 2.8465 | 31.40 | 2 | 173.4 | 3.0 | 36.6 | 8.1 |
| −1 2 3 | 2.8257 | 31.64 | 2 | 101.2 | 1.0 | 44.4 | 11.8 |
| 1 2 −2 | 2.8091 | 31.83 | 2 | 167.9 | 2.8 | 34.2 | 6.9 |
| 2 −3 0 | 2.8016 | 31.92 | 2 | 180.1 | 3.2 | 41.0 | 9.9 |
| 2 1 −2 | 2.7850 | 32.11 | 2 | 78.8 | 0.6 | 48.4 | 13.7 |
| −1 1 4 | 2.7600 | 32.41 | 2 | 99.1 | 0.9 | 55.5 | 17.6 |
| 3 −1 0 | 2.7474 | 32.56 | 2 | 325.0 | 9.9 | 75.1 | 32.0 |
| −1 3 1 | 2.7307 | 32.77 | 2 | 217.3 | 4.4 | 75.1 | 31.7 |
| −2 2 3 | 2.7205 | 32.90 | 2 | 193.6 | 3.4 | 56.1 | 17.5 |
| −2 3 1 | 2.7126 | 32.99 | 2 | 136.5 | 1.7 | 57.0 | 18.0 |
| 2 −1 3 | 2.6918 | 33.26 | 2 | 119.2 | 1.3 | 35.5 | 6.9 |
| 1 1 −4 | 2.6855 | 33.34 | 2 | 125.6 | 1.4 | 47.0 | 12.0 |
| 1 1 3 | 2.6853 | 33.34 | 2 | 106.1 | 1.0 | 71.2 | 27.5 |
| 1 −1 4 | 2.6826 | 33.37 | 2 | 207.8 | 3.8 | 78.7 | 33.5 |
| 0 1 4 | 2.6193 | 34.21 | 2 | 177.0 | 2.6 | 40.6 | 8.5 |
| 2 −2 3 | 2.6113 | 34.31 | 2 | 102.0 | 0.9 | 40.1 | 8.3 |
| 3 −2 1 | 2.6031 | 34.42 | 2 | 121.7 | 1.2 | 35.8 | 6.5 |
| 3 −1 1 | 2.5912 | 34.59 | 2 | 281.8 | 6.5 | 45.2 | 10.4 |
| 0 3 −1 | 2.5824 | 34.71 | 2 | 187.3 | 2.9 | 82.4 | 34.2 |
| 0 3 0 | 2.5637 | 34.97 | 2 | 86.4 | 0.6 | 69.6 | 24.1 |
| −2 1 4 | 2.5538 | 35.11 | 2 | 115.7 | 1.1 | 37.4 | 6.9 |
| 2 0 −4 | 2.5284 | 35.48 | 2 | 133.7 | 1.4 | 47.2 | 10.8 |
| 0 2 −4 | 2.5108 | 35.73 | 2 | 93.4 | 0.7 | 48.1 | 11.0 |
| 3 0 −1 | 2.5045 | 35.82 | 2 | 217.3 | 3.6 | 55.2 | 14.5 |
| 1 −2 4 | 2.4941 | 35.98 | 2 | 85.2 | 0.5 | 42.7 | 8.6 |
| −1 3 2 | 2.4903 | 36.04 | 2 | 96.2 | 0.7 | 67.9 | 21.7 |
| 3 0 −2 | 2.4335 | 36.91 | 2 | 173.1 | 2.1 | 52.0 | 12.2 |
| 3 −3 0 | 2.4263 | 37.02 | 2 | 47.1 | 0.2 | 56.7 | 14.4 |
| 1 −3 3 | 2.4193 | 37.13 | 2 | 202.4 | 2.9 | 42.4 | 8.0 |
| −3 3 1 | 2.3956 | 37.51 | 2 | 128.7 | 1.1 | 46.5 | 9.5 |
| 3 −2 2 | 2.3877 | 37.64 | 2 | 75.0 | 0.4 | 47.3 | 9.7 |
| 3 −1 2 | 2.3575 | 38.14 | 2 | 293.9 | 5.7 | 51.0 | 11.1 |
| 0 0 5 | 2.3464 | 38.33 | 2 | 39.7 | 0.1 | 80.2 | 27.1 |
| 0 1 −5 | 2.3391 | 38.45 | 2 | 221.7 | 3.2 | 61.7 | 15.9 |
| −2 2 4 | 2.3310 | 38.59 | 2 | 311.5 | 6.3 | 44.3 | 8.1 |
| 2 1 −4 | 2.2743 | 39.60 | 2 | 52.9 | 0.2 | 42.3 | 7.1 |
| −2 3 3 | 2.2560 | 39.93 | 2 | 118.1 | 0.8 | 58.5 | 13.4 |
| 0 3 2 | 2.2353 | 40.31 | 2 | 122.6 | 0.9 | 49.5 | 9.4 |
| 0 2 4 | 2.1869 | 41.25 | 2 | 48.8 | 0.1 | 60.7 | 13.6 |
| 0 1 5 | 2.1602 | 41.78 | 2 | 114.8 | 0.7 | 42.7 | 6.6 |
| 2 −4 1 | 2.1516 | 41.96 | 2 | 151.4 | 1.2 | 45.5 | 7.4 |
| −4 2 1 | 2.1002 | 43.03 | 2 | 110.4 | 0.6 | 71.2 | 17.4 |
| 2 2 1 | 2.0953 | 43.14 | 2 | 141.8 | 1.0 | 74.3 | 18.8 |
| 2 −3 4 | 2.0467 | 44.22 | 2 | 104.0 | 0.5 | 45.6 | 6.8 |
| −1 4 1 | 2.0443 | 44.27 | 2 | 128.4 | 0.8 | 48.5 | 7.6 |
| −4 1 2 | 2.0139 | 44.98 | 2 | 76.8 | 0.3 | 48.4 | 7.4 |
| −2 2 5 | 2.0100 | 45.07 | 2 | 175.7 | 1.4 | 61.8 | 12.1 |
| 1 2 −5 | 2.0079 | 45.12 | 2 | 228.6 | 2.4 | 80.6 | 20.5 |
| −2 3 4 | 2.0057 | 45.17 | 2 | 95.4 | 0.4 | 49.3 | 7.7 |
| 1 0 −6 | 1.9798 | 45.79 | 2 | 90.8 | 0.4 | 44.9 | 6.2 |
| 0 0 6 | 1.9554 | 46.40 | 2 | 127.6 | 0.7 | 52.9 | 8.4 |
| 2 −1 5 | 1.9447 | 46.67 | 2 | 98.3 | 0.4 | 45.8 | 6.2 |
| 2 −4 3 | 1.9413 | 46.76 | 2 | 119.0 | 0.6 | 65.0 | 12.5 |
| −1 4 2 | 1.9260 | 47.15 | 2 | 219.2 | 2.0 | 53.4 | 8.3 |
| −3 2 5 | 1.8708 | 48.63 | 2 | 130.2 | 0.7 | 51.0 | 7.2 |
| −2 4 3 | 1.8516 | 49.17 | 2 | 154.8 | 0.9 | 50.5 | 6.9 |
| 2 1 −6 | 1.7793 | 51.31 | 2 | 119.5 | 0.5 | 52.2 | 6.9 |
| 3 2 −1 | 1.7717 | 51.54 | 2 | 129.7 | 0.6 | 62.6 | 9.9 |
| 1 0 −7 | 1.7014 | 53.84 | 2 | 133.7 | 0.5 | 66.1 | 10.2 |
| −5 2 1 | 1.6796 | 54.60 | 2 | 85.3 | 0.2 | 80.7 | 14.9 |
| 1 1 −7 | 1.6746 | 54.77 | 2 | 188.2 | 1.0 | 56.9 | 7.4 |
| 0 3 −6 | 1.6738 | 54.80 | 2 | 163.2 | 0.8 | 70.0 | 11.2 |
| 1 −5 0 | 1.6681 | 55.00 | 2 | 97.6 | 0.3 | 53.6 | 6.5 |
| −5 3 1 | 1.6652 | 55.11 | 2 | 212.6 | 1.3 | 65.0 | 9.5 |
| −5 2 2 | 1.6620 | 55.22 | 2 | 123.5 | 0.4 | 54.1 | 6.6 |
| 5 −3 0 | 1.6564 | 55.43 | 2 | 202.4 | 1.2 | 54.7 | 6.7 |
| 3 −3 5 | 1.6531 | 55.55 | 2 | 150.2 | 0.6 | 58.7 | 7.7 |
| −1 1 7 | 1.6482 | 55.73 | 2 | 90.8 | 0.2 | 82.1 | 14.9 |
| −5 3 2 | 1.6411 | 55.99 | 2 | 183.5 | 0.9 | 53.2 | 6.2 |
| −1 4 4 | 1.6357 | 56.19 | 2 | 199.5 | 1.1 | 76.9 | 12.9 |
| −2 5 2 | 1.6291 | 56.44 | 2 | 57.7 | 0.1 | 53.4 | 6.2 |
| −1 5 1 | 1.6259 | 56.56 | 2 | 187.7 | 1.0 | 79.1 | 13.5 |
| 2 2 −6 | 1.6216 | 56.72 | 2 | 70.7 | 0.1 | 56.5 | 6.9 |
| 4 0 −5 | 1.5977 | 57.65 | 2 | 220.7 | 1.3 | 54.0 | 6.1 |
| 4 1 1 | 1.5783 | 58.43 | 2 | 152.9 | 0.6 | 55.1 | 6.2 |
| 4 −1 4 | 1.5549 | 59.39 | 2 | 184.8 | 0.8 | 78.2 | 12.3 |
| −1 3 6 | 1.5521 | 59.51 | 2 | 179.2 | 0.8 | 104.8 | 22.0 |
| 5 −3 2 | 1.5509 | 59.56 | 2 | 66.1 | 0.1 | 58.4 | 6.8 |
| −4 5 2 | 1.5493 | 59.63 | 2 | 207.3 | 1.0 | 86.6 | 15.0 |
| −3 5 3 | 1.5464 | 59.75 | 2 | 106.6 | 0.3 | 56.2 | 6.3 |
| 3 −2 6 | 1.5214 | 60.84 | 2 | 111.0 | 0.3 | 67.6 | 8.9 |
| 4 −4 4 | 1.5186 | 60.96 | 2 | 148.6 | 0.5 | 56.4 | 6.2 |
| 0 4 4 | 1.5124 | 61.24 | 2 | 51.6 | 0.1 | 66.8 | 8.6 |
| 0 5 −3 | 1.5064 | 61.51 | 2 | 110.5 | 0.3 | 60.2 | 6.9 |
| −5 4 3 | 1.5028 | 61.67 | 2 | 201.1 | 0.9 | 97.8 | 18.1 |
| 5 0 −2 | 1.4993 | 61.83 | 2 | 85.6 | 0.2 | 56.9 | 6.1 |
| 0 4 −6 | 1.4803 | 62.71 | 2 | 48.4 | 0.1 | 78.2 | 11.3 |
| 1 1 7 | 1.4770 | 62.87 | 2 | 125.0 | 0.3 | 59.1 | 6.4 |
| 4 −2 5 | 1.4712 | 63.14 | 2 | 131.7 | 0.4 | 91.8 | 15.5 |
| 4 2 −2 | 1.4524 | 64.06 | 2 | 126.3 | 0.3 | 69.9 | 8.8 |
| 4 0 4 | 1.4517 | 64.10 | 2 | 162.6 | 0.5 | 60.8 | 6.6 |
| −1 1 8 | 1.4492 | 64.22 | 2 | 164.0 | 0.6 | 61.8 | 6.8 |
| −2 5 4 | 1.4448 | 64.44 | 2 | 77.2 | 0.1 | 58.7 | 6.1 |
| 3 2 −6 | 1.4440 | 64.48 | 2 | 136.3 | 0.4 | 60.0 | 6.4 |
| 3 −5 5 | 1.4044 | 66.53 | 2 | 76.9 | 0.1 | 61.5 | 6.4 |
| 5 −5 2 | 1.3995 | 66.79 | 2 | 215.0 | 0.9 | 61.9 | 6.5 |
| 1 0 8 | 1.3919 | 67.20 | 2 | 21.2 | 0.0 | 62.5 | 6.6 |
| 1 5 −3 | 1.3760 | 68.09 | 2 | 36.8 | 0.0 | 64.7 | 6.9 |
| 6 −2 0 | 1.3737 | 68.21 | 2 | 136.6 | 0.3 | 65.8 | 7.1 |

### Limits

As a test, six supercells were drawn from the harmonic phonons' own distribution of displacements, with zero-point motion. This is the rms force that the harmonic constants miss in them, as a share of the whole, at the first of 100, 300 and 600 K where it passes 40%. The test's supercell is smaller than the phonons', and has harmonic constants of its own. A large share need not shift an element's mean frequency much.

| T (K) | All atoms of S22 | H | N | O | K | Zn | Cs | Au |
| --- | --- | --- | --- | --- | --- | --- | --- | --- |
| 100 | 39% | 47% | 21% | 41% | 27% | 26% | 27% | 17% |
| 300 | 48% | 49% | 29% | 52% | 45% | 43% | 49% | 27% |

Texture, absorption, anomalous scattering and diffuse scattering are left out. In S22 48% of the rms force at 300 K isn't harmonic, so its values at that temperature and above are rough. For H in S22 47% of the rms force isn't harmonic at 100 K, so that element's motion is rough from there. No separate long-range electric term is added to the phonons, so the splitting of longitudinal from transverse optical modes is missing at Γ and rough near it. Ordinary hydrogen gives neutrons a large incoherent background, and the deuteride's strengths would differ.

## Local structure and the atoms' vibrations of polymorph S22

The phonons here are calculated in the learned interatomic potential that was used for the structure search.

Total scattering and X-ray absorption fine structure see distances between atoms, blurred by vibration. Neighbours tend to move together, so the blur is less than their separate motions would give. For two atoms joined by the unit vector d, the mean square relative displacement is σ² = d·U₁·d + d·U₂·d − 2⟨(d·u₁)(d·u₂)⟩, where U is an atom's own mean square displacement and the last term is summed over all the phonons with their phases.

### Polymorph S22

The phonons are the learned potential's, from a supercell of 3180 atoms and a mesh of 8×8×4 wave vectors. Distances are those of its static structure, with no thermal expansion.

#### Near contacts

Each row is a set of contacts that symmetry makes equal, in the first shell of its two elements. Two elements are listed if their shortest distance is within 1.25 times the larger of their nearest-neighbour distances. A shell ends at the widest gap in their distances that begins within 1.35 times the shortest. σ² is in Å². The last column is the share of the two atoms' separate motion at 300 K that their moving together removes.

| Pair | Length (Å) | In the primitive cell | σ² at 20 K | σ² at 100 K | σ² at 200 K | σ² at 300 K | σ² at 450 K | σ² at 600 K | Correlation |
| --- | --- | --- | --- | --- | --- | --- | --- | --- | --- |
| H–O | 0.964 | 1 | 0.0047 | 0.0047 | 0.0047 | 0.0047 | 0.0047 | 0.0047 | 93% |
| H–O | 0.967 | 1 | 0.0048 | 0.0048 | 0.0048 | 0.0048 | 0.0048 | 0.0048 | 87% |
| H–O | 0.968 | 1 | 0.0048 | 0.0048 | 0.0048 | 0.0048 | 0.0048 | 0.0048 | 90% |
| H–O | 0.970 | 1 | 0.0049 | 0.0049 | 0.0049 | 0.0049 | 0.0049 | 0.0049 | 89% |
| H–O | 0.971 | 1 | 0.0049 | 0.0049 | 0.0049 | 0.0049 | 0.0049 | 0.0049 | 88% |
| H–O | 0.971 | 1 | 0.0049 | 0.0049 | 0.0049 | 0.0049 | 0.0049 | 0.0049 | 88% |
| H–O | 0.974 | 1 | 0.0050 | 0.0050 | 0.0050 | 0.0050 | 0.0050 | 0.0050 | 91% |
| H–O | 0.975 | 1 | 0.0051 | 0.0051 | 0.0051 | 0.0051 | 0.0051 | 0.0051 | 89% |
| H–O | 0.978 | 1 | 0.0051 | 0.0051 | 0.0051 | 0.0051 | 0.0051 | 0.0052 | 92% |
| H–O | 0.979 | 1 | 0.0051 | 0.0051 | 0.0051 | 0.0051 | 0.0052 | 0.0052 | 89% |
| H–O | 0.983 | 1 | 0.0053 | 0.0053 | 0.0053 | 0.0053 | 0.0053 | 0.0053 | 90% |
| H–O | 0.993 | 1 | 0.0057 | 0.0057 | 0.0057 | 0.0057 | 0.0057 | 0.0058 | 88% |
| K–H | 3.017 | 1 | 0.0320 | 0.0359 | 0.0452 | 0.0568 | 0.0764 | 0.0974 | 43% |
| Zn–H | 2.339 | 1 | 0.0169 | 0.0172 | 0.0180 | 0.0194 | 0.0226 | 0.0265 | 72% |
| Zn–H | 2.364 | 1 | 0.0130 | 0.0132 | 0.0137 | 0.0145 | 0.0163 | 0.0185 | 72% |
| Zn–H | 2.388 | 1 | 0.0156 | 0.0159 | 0.0166 | 0.0178 | 0.0206 | 0.0241 | 74% |
| Zn–H | 2.443 | 1 | 0.0129 | 0.0131 | 0.0135 | 0.0144 | 0.0162 | 0.0185 | 69% |
| Zn–H | 2.465 | 1 | 0.0145 | 0.0149 | 0.0159 | 0.0173 | 0.0201 | 0.0234 | 63% |
| Zn–H | 2.465 | 1 | 0.0127 | 0.0131 | 0.0139 | 0.0150 | 0.0172 | 0.0199 | 68% |
| Zn–H | 2.476 | 1 | 0.0152 | 0.0154 | 0.0161 | 0.0173 | 0.0201 | 0.0235 | 71% |
| Zn–H | 2.476 | 1 | 0.0132 | 0.0134 | 0.0139 | 0.0148 | 0.0169 | 0.0195 | 68% |
| Zn–H | 2.496 | 1 | 0.0152 | 0.0154 | 0.0161 | 0.0173 | 0.0200 | 0.0234 | 68% |
| Zn–H | 2.503 | 1 | 0.0132 | 0.0134 | 0.0140 | 0.0150 | 0.0172 | 0.0198 | 67% |
| Zn–H | 2.521 | 1 | 0.0145 | 0.0147 | 0.0154 | 0.0167 | 0.0194 | 0.0226 | 69% |
| Zn–H | 2.526 | 1 | 0.0135 | 0.0140 | 0.0152 | 0.0168 | 0.0198 | 0.0233 | 72% |
| Zn–H | 2.543 | 1 | 0.0169 | 0.0174 | 0.0189 | 0.0212 | 0.0255 | 0.0305 | 70% |
| Zn–H | 2.551 | 1 | 0.0150 | 0.0153 | 0.0164 | 0.0180 | 0.0212 | 0.0250 | 65% |
| Zn–H | 2.572 | 1 | 0.0165 | 0.0177 | 0.0201 | 0.0232 | 0.0286 | 0.0348 | 71% |
| Zn–H | 2.601 | 1 | 0.0142 | 0.0147 | 0.0159 | 0.0176 | 0.0209 | 0.0248 | 75% |
| Zn–H | 2.615 | 1 | 0.0157 | 0.0161 | 0.0174 | 0.0194 | 0.0234 | 0.0280 | 62% |
| Zn–H | 2.616 | 1 | 0.0153 | 0.0158 | 0.0170 | 0.0189 | 0.0228 | 0.0272 | 63% |
| Zn–H | 2.618 | 1 | 0.0128 | 0.0134 | 0.0149 | 0.0167 | 0.0200 | 0.0237 | 66% |
| Zn–H | 2.647 | 1 | 0.0155 | 0.0159 | 0.0173 | 0.0195 | 0.0236 | 0.0283 | 68% |
| Zn–H | 2.699 | 1 | 0.0252 | 0.0266 | 0.0301 | 0.0349 | 0.0439 | 0.0540 | 46% |
| Zn–H | 2.715 | 1 | 0.0152 | 0.0160 | 0.0179 | 0.0207 | 0.0256 | 0.0311 | 63% |
| Cs–H | 3.420 | 1 | 0.0229 | 0.0345 | 0.0513 | 0.0687 | 0.0957 | 0.1235 | 21% |
| Cs–H | 3.421 | 1 | 0.0271 | 0.0308 | 0.0384 | 0.0476 | 0.0632 | 0.0800 | 38% |
| Cs–H | 3.430 | 1 | 0.0209 | 0.0271 | 0.0367 | 0.0469 | 0.0634 | 0.0806 | 26% |
| Cs–H | 3.470 | 1 | 0.0207 | 0.0281 | 0.0394 | 0.0515 | 0.0705 | 0.0902 | 40% |
| Cs–H | 3.492 | 1 | 0.0226 | 0.0306 | 0.0426 | 0.0554 | 0.0755 | 0.0965 | 23% |
| Cs–H | 3.684 | 1 | 0.0140 | 0.0209 | 0.0310 | 0.0415 | 0.0577 | 0.0742 | 24% |
| Cs–H | 3.819 | 1 | 0.0212 | 0.0323 | 0.0483 | 0.0652 | 0.0915 | 0.1186 | 20% |
| Cs–H | 3.865 | 1 | 0.0179 | 0.0213 | 0.0280 | 0.0357 | 0.0481 | 0.0612 | 43% |
| H–Au | 2.442 | 1 | 0.0128 | 0.0130 | 0.0133 | 0.0139 | 0.0153 | 0.0171 | 76% |
| H–Au | 2.465 | 1 | 0.0129 | 0.0131 | 0.0134 | 0.0140 | 0.0154 | 0.0174 | 73% |
| H–Au | 2.517 | 1 | 0.0126 | 0.0127 | 0.0131 | 0.0137 | 0.0151 | 0.0170 | 79% |
| H–Au | 2.545 | 1 | 0.0133 | 0.0135 | 0.0140 | 0.0148 | 0.0166 | 0.0190 | 79% |
| H–Au | 2.562 | 1 | 0.0136 | 0.0136 | 0.0139 | 0.0146 | 0.0164 | 0.0187 | 76% |
| H–Au | 2.682 | 1 | 0.0177 | 0.0213 | 0.0274 | 0.0342 | 0.0453 | 0.0570 | 40% |
| H–Au | 2.843 | 1 | 0.0273 | 0.0341 | 0.0468 | 0.0613 | 0.0847 | 0.1090 | 23% |
| H–Au | 2.870 | 1 | 0.0254 | 0.0279 | 0.0328 | 0.0388 | 0.0497 | 0.0617 | 35% |
| H–Au | 2.960 | 1 | 0.0159 | 0.0185 | 0.0239 | 0.0300 | 0.0399 | 0.0502 | 46% |
| H–Au | 3.027 | 1 | 0.0228 | 0.0261 | 0.0318 | 0.0384 | 0.0497 | 0.0619 | 32% |
| N–O | 1.227 | 1 | 0.0016 | 0.0016 | 0.0016 | 0.0017 | 0.0018 | 0.0019 | 97% |
| N–O | 1.230 | 1 | 0.0016 | 0.0016 | 0.0016 | 0.0016 | 0.0017 | 0.0017 | 97% |
| N–O | 1.233 | 1 | 0.0016 | 0.0016 | 0.0016 | 0.0016 | 0.0017 | 0.0018 | 98% |
| N–O | 1.239 | 1 | 0.0017 | 0.0017 | 0.0018 | 0.0019 | 0.0021 | 0.0023 | 96% |
| N–O | 1.240 | 1 | 0.0016 | 0.0016 | 0.0017 | 0.0017 | 0.0017 | 0.0018 | 97% |
| N–O | 1.240 | 1 | 0.0016 | 0.0017 | 0.0017 | 0.0017 | 0.0017 | 0.0018 | 97% |
| N–O | 1.242 | 1 | 0.0017 | 0.0017 | 0.0017 | 0.0017 | 0.0018 | 0.0019 | 97% |
| N–O | 1.244 | 1 | 0.0017 | 0.0017 | 0.0017 | 0.0017 | 0.0018 | 0.0019 | 97% |
| N–O | 1.244 | 1 | 0.0017 | 0.0017 | 0.0017 | 0.0017 | 0.0018 | 0.0019 | 96% |
| N–O | 1.248 | 1 | 0.0017 | 0.0017 | 0.0017 | 0.0017 | 0.0018 | 0.0019 | 96% |
| N–O | 1.249 | 1 | 0.0017 | 0.0017 | 0.0017 | 0.0017 | 0.0018 | 0.0019 | 97% |
| N–O | 1.253 | 1 | 0.0017 | 0.0017 | 0.0018 | 0.0018 | 0.0019 | 0.0020 | 97% |
| N–O | 1.263 | 1 | 0.0018 | 0.0018 | 0.0018 | 0.0018 | 0.0019 | 0.0020 | 97% |
| N–O | 1.263 | 1 | 0.0018 | 0.0018 | 0.0018 | 0.0018 | 0.0019 | 0.0020 | 97% |
| N–O | 1.266 | 1 | 0.0018 | 0.0018 | 0.0018 | 0.0018 | 0.0019 | 0.0020 | 97% |
| N–O | 1.267 | 1 | 0.0018 | 0.0018 | 0.0018 | 0.0018 | 0.0019 | 0.0021 | 96% |
| N–O | 1.291 | 1 | 0.0019 | 0.0019 | 0.0019 | 0.0019 | 0.0020 | 0.0022 | 97% |
| N–O | 1.293 | 1 | 0.0019 | 0.0020 | 0.0021 | 0.0021 | 0.0023 | 0.0026 | 96% |
| K–N | 3.229 | 1 | 0.0055 | 0.0071 | 0.0113 | 0.0159 | 0.0230 | 0.0302 | 71% |
| K–N | 3.291 | 1 | 0.0061 | 0.0085 | 0.0140 | 0.0199 | 0.0291 | 0.0383 | 62% |
| K–N | 3.552 | 1 | 0.0065 | 0.0102 | 0.0173 | 0.0249 | 0.0366 | 0.0484 | 62% |
| K–N | 3.560 | 1 | 0.0069 | 0.0109 | 0.0186 | 0.0269 | 0.0394 | 0.0521 | 55% |
| Cs–N | 3.425 | 1 | 0.0050 | 0.0086 | 0.0150 | 0.0218 | 0.0320 | 0.0423 | 66% |
| Cs–N | 3.450 | 1 | 0.0044 | 0.0068 | 0.0114 | 0.0163 | 0.0238 | 0.0315 | 75% |
| Cs–N | 3.481 | 1 | 0.0045 | 0.0072 | 0.0124 | 0.0178 | 0.0261 | 0.0344 | 66% |
| Cs–N | 3.491 | 1 | 0.0051 | 0.0089 | 0.0156 | 0.0225 | 0.0332 | 0.0439 | 55% |
| Cs–N | 3.497 | 1 | 0.0046 | 0.0074 | 0.0127 | 0.0183 | 0.0268 | 0.0355 | 66% |
| Cs–N | 3.600 | 1 | 0.0053 | 0.0100 | 0.0179 | 0.0260 | 0.0384 | 0.0509 | 50% |
| Cs–N | 3.604 | 1 | 0.0056 | 0.0110 | 0.0198 | 0.0289 | 0.0427 | 0.0565 | 42% |
| Cs–N | 3.865 | 1 | 0.0080 | 0.0212 | 0.0401 | 0.0593 | 0.0883 | 0.1175 | 33% |
| Cs–N | 3.893 | 1 | 0.0052 | 0.0109 | 0.0198 | 0.0289 | 0.0428 | 0.0567 | 49% |
| Cs–N | 4.044 | 1 | 0.0102 | 0.0298 | 0.0573 | 0.0851 | 0.1270 | 0.1690 | 14% |
| Cs–N | 4.369 | 1 | 0.0066 | 0.0152 | 0.0283 | 0.0417 | 0.0619 | 0.0822 | 42% |
| K–O | 2.770 | 1 | 0.0074 | 0.0100 | 0.0161 | 0.0229 | 0.0335 | 0.0443 | 73% |
| K–O | 2.784 | 1 | 0.0073 | 0.0094 | 0.0148 | 0.0209 | 0.0305 | 0.0402 | 62% |
| K–O | 2.785 | 1 | 0.0087 | 0.0120 | 0.0197 | 0.0283 | 0.0415 | 0.0549 | 60% |
| K–O | 2.819 | 1 | 0.0072 | 0.0099 | 0.0157 | 0.0222 | 0.0323 | 0.0426 | 52% |
| K–O | 2.819 | 1 | 0.0075 | 0.0104 | 0.0169 | 0.0240 | 0.0351 | 0.0464 | 55% |
| K–O | 2.860 | 1 | 0.0088 | 0.0128 | 0.0215 | 0.0310 | 0.0455 | 0.0602 | 60% |
| K–O | 2.924 | 1 | 0.0096 | 0.0149 | 0.0258 | 0.0374 | 0.0551 | 0.0731 | 47% |
| Zn–O | 1.877 | 1 | 0.0023 | 0.0023 | 0.0025 | 0.0029 | 0.0036 | 0.0044 | 93% |
| Zn–O | 1.894 | 1 | 0.0024 | 0.0024 | 0.0027 | 0.0031 | 0.0039 | 0.0048 | 94% |
| Zn–O | 1.911 | 1 | 0.0025 | 0.0026 | 0.0028 | 0.0032 | 0.0041 | 0.0051 | 90% |
| Zn–O | 1.914 | 1 | 0.0026 | 0.0026 | 0.0029 | 0.0033 | 0.0042 | 0.0052 | 92% |
| Zn–O | 1.930 | 1 | 0.0026 | 0.0027 | 0.0029 | 0.0034 | 0.0044 | 0.0054 | 91% |
| Zn–O | 1.932 | 1 | 0.0026 | 0.0027 | 0.0029 | 0.0034 | 0.0044 | 0.0055 | 90% |
| Zn–O | 1.937 | 1 | 0.0027 | 0.0027 | 0.0030 | 0.0034 | 0.0044 | 0.0055 | 89% |
| Zn–O | 1.943 | 1 | 0.0027 | 0.0028 | 0.0031 | 0.0037 | 0.0048 | 0.0060 | 90% |
| Zn–O | 1.957 | 1 | 0.0028 | 0.0030 | 0.0034 | 0.0041 | 0.0054 | 0.0069 | 87% |
| Zn–O | 1.981 | 1 | 0.0029 | 0.0030 | 0.0035 | 0.0043 | 0.0057 | 0.0073 | 87% |
| Zn–O | 1.998 | 1 | 0.0032 | 0.0033 | 0.0038 | 0.0047 | 0.0062 | 0.0079 | 90% |
| Zn–O | 1.999 | 1 | 0.0032 | 0.0034 | 0.0039 | 0.0049 | 0.0065 | 0.0083 | 90% |
| Zn–O | 2.014 | 1 | 0.0032 | 0.0035 | 0.0042 | 0.0053 | 0.0071 | 0.0091 | 85% |
| Zn–O | 2.024 | 1 | 0.0035 | 0.0038 | 0.0046 | 0.0059 | 0.0080 | 0.0103 | 83% |
| Zn–O | 2.030 | 1 | 0.0035 | 0.0038 | 0.0048 | 0.0062 | 0.0085 | 0.0109 | 88% |
| Zn–O | 2.031 | 1 | 0.0033 | 0.0036 | 0.0043 | 0.0054 | 0.0073 | 0.0093 | 85% |
| Zn–O | 2.053 | 1 | 0.0038 | 0.0044 | 0.0060 | 0.0080 | 0.0113 | 0.0146 | 89% |
| Zn–O | 2.054 | 1 | 0.0035 | 0.0037 | 0.0046 | 0.0058 | 0.0080 | 0.0102 | 86% |
| Zn–O | 2.055 | 1 | 0.0039 | 0.0042 | 0.0053 | 0.0069 | 0.0095 | 0.0123 | 79% |
| Zn–O | 2.061 | 1 | 0.0036 | 0.0039 | 0.0048 | 0.0061 | 0.0084 | 0.0108 | 82% |
| Zn–O | 2.070 | 1 | 0.0039 | 0.0043 | 0.0055 | 0.0071 | 0.0099 | 0.0128 | 85% |
| Zn–O | 2.103 | 1 | 0.0043 | 0.0049 | 0.0065 | 0.0087 | 0.0122 | 0.0159 | 79% |
| Zn–O | 2.110 | 1 | 0.0043 | 0.0049 | 0.0066 | 0.0088 | 0.0123 | 0.0160 | 82% |
| Zn–O | 2.117 | 1 | 0.0048 | 0.0065 | 0.0097 | 0.0134 | 0.0193 | 0.0253 | 79% |
| Zn–O | 2.150 | 1 | 0.0045 | 0.0053 | 0.0078 | 0.0107 | 0.0153 | 0.0200 | 78% |
| Cs–O | 2.995 | 1 | 0.0050 | 0.0078 | 0.0131 | 0.0188 | 0.0275 | 0.0364 | 72% |
| Cs–O | 3.025 | 1 | 0.0050 | 0.0069 | 0.0111 | 0.0156 | 0.0228 | 0.0300 | 66% |
| Cs–O | 3.058 | 1 | 0.0067 | 0.0095 | 0.0156 | 0.0224 | 0.0328 | 0.0434 | 61% |
| Cs–O | 3.065 | 1 | 0.0063 | 0.0090 | 0.0148 | 0.0212 | 0.0311 | 0.0411 | 62% |
| Cs–O | 3.126 | 1 | 0.0071 | 0.0108 | 0.0182 | 0.0263 | 0.0387 | 0.0512 | 61% |
| Cs–O | 3.128 | 1 | 0.0075 | 0.0124 | 0.0217 | 0.0315 | 0.0465 | 0.0616 | 72% |
| Cs–O | 3.129 | 1 | 0.0073 | 0.0111 | 0.0189 | 0.0273 | 0.0403 | 0.0533 | 57% |
| Cs–O | 3.160 | 1 | 0.0069 | 0.0153 | 0.0283 | 0.0416 | 0.0618 | 0.0821 | 42% |
| Cs–O | 3.171 | 1 | 0.0075 | 0.0123 | 0.0214 | 0.0311 | 0.0459 | 0.0609 | 55% |
| Cs–O | 3.182 | 1 | 0.0087 | 0.0156 | 0.0278 | 0.0407 | 0.0603 | 0.0801 | 52% |
| Cs–O | 3.195 | 1 | 0.0081 | 0.0134 | 0.0236 | 0.0344 | 0.0508 | 0.0674 | 54% |
| Cs–O | 3.196 | 1 | 0.0072 | 0.0108 | 0.0180 | 0.0260 | 0.0382 | 0.0506 | 59% |
| Cs–O | 3.201 | 1 | 0.0068 | 0.0106 | 0.0179 | 0.0258 | 0.0379 | 0.0502 | 48% |
| Cs–O | 3.233 | 1 | 0.0088 | 0.0151 | 0.0269 | 0.0394 | 0.0583 | 0.0774 | 44% |
| Cs–O | 3.283 | 1 | 0.0108 | 0.0210 | 0.0387 | 0.0570 | 0.0848 | 0.1127 | 30% |
| Cs–O | 3.291 | 1 | 0.0119 | 0.0258 | 0.0481 | 0.0711 | 0.1059 | 0.1409 | 37% |
| Cs–O | 3.310 | 1 | 0.0106 | 0.0204 | 0.0372 | 0.0547 | 0.0813 | 0.1081 | 39% |
| Cs–O | 3.369 | 1 | 0.0120 | 0.0258 | 0.0480 | 0.0710 | 0.1057 | 0.1406 | 23% |
| Cs–O | 3.452 | 1 | 0.0124 | 0.0273 | 0.0511 | 0.0756 | 0.1126 | 0.1498 | 17% |
| Cs–O | 3.641 | 1 | 0.0078 | 0.0182 | 0.0335 | 0.0493 | 0.0732 | 0.0972 | 21% |
| Cs–O | 3.646 | 1 | 0.0178 | 0.0487 | 0.0937 | 0.1394 | 0.2084 | 0.2775 | 1% |
| Cs–O | 3.752 | 1 | 0.0135 | 0.0410 | 0.0794 | 0.1183 | 0.1768 | 0.2354 | 3% |
| Au–O | 1.975 | 1 | 0.0019 | 0.0019 | 0.0020 | 0.0022 | 0.0027 | 0.0033 | 95% |
| Au–O | 2.018 | 1 | 0.0021 | 0.0021 | 0.0022 | 0.0025 | 0.0032 | 0.0039 | 94% |
| Au–O | 2.021 | 1 | 0.0021 | 0.0021 | 0.0023 | 0.0026 | 0.0033 | 0.0041 | 94% |
| Au–O | 2.025 | 1 | 0.0022 | 0.0023 | 0.0024 | 0.0028 | 0.0036 | 0.0044 | 95% |
| Au–O | 2.032 | 1 | 0.0022 | 0.0022 | 0.0024 | 0.0028 | 0.0035 | 0.0044 | 94% |
| Au–O | 2.067 | 1 | 0.0024 | 0.0024 | 0.0027 | 0.0032 | 0.0041 | 0.0051 | 94% |

Where a shell is narrow, a measurement sees its thermal σ² and the static variance of its lengths added together. By kind, and split at any gap of over 0.2 Å, these are:

| Pair | Contacts in the primitive cell | Mean length (Å) | Static variance (Å²) | Thermal σ² at 20 K (Å²) | At 300 K | Range of lengths (Å) | Range of σ² at 300 K |
| --- | --- | --- | --- | --- | --- | --- | --- |
| H–O | 12 | 0.974 | 0.0001 | 0.0050 | 0.0050 | 0.964 to 0.993 | 0.0047 to 0.0057 |
| K–H | 1 | 3.017 | 0.0000 | 0.0320 | 0.0568 | 3.017 to 3.017 | 0.0568 to 0.0568 |
| Zn–H | 22 | 2.529 | 0.0097 | 0.0151 | 0.0185 | 2.339 to 2.715 | 0.0144 to 0.0349 |
| Cs–H | 8 | 3.575 | 0.0303 | 0.0209 | 0.0516 | 3.420 to 3.865 | 0.0357 to 0.0687 |
| H–Au | 10 | 2.691 | 0.0422 | 0.0174 | 0.0274 | 2.442 to 3.027 | 0.0137 to 0.0613 |
| N–O | 18 | 1.252 | 0.0003 | 0.0017 | 0.0018 | 1.227 to 1.293 | 0.0016 to 0.0021 |
| K–N from 3.23 Å | 2 | 3.260 | 0.0010 | 0.0058 | 0.0179 | 3.229 to 3.291 | 0.0159 to 0.0199 |
| K–N from 3.55 Å | 2 | 3.556 | 0.0000 | 0.0067 | 0.0259 | 3.552 to 3.560 | 0.0249 to 0.0269 |
| Cs–N from 3.42 Å | 7 | 3.507 | 0.0042 | 0.0049 | 0.0217 | 3.425 to 3.604 | 0.0163 to 0.0289 |
| Cs–N from 3.87 Å | 3 | 3.934 | 0.0062 | 0.0078 | 0.0578 | 3.865 to 4.044 | 0.0289 to 0.0851 |
| Cs–N from 4.37 Å | 1 | 4.369 | 0.0000 | 0.0066 | 0.0417 | 4.369 to 4.369 | 0.0417 to 0.0417 |
| K–O | 7 | 2.823 | 0.0025 | 0.0081 | 0.0267 | 2.770 to 2.924 | 0.0209 to 0.0374 |
| Zn–O | 25 | 2.006 | 0.0055 | 0.0033 | 0.0057 | 1.877 to 2.150 | 0.0029 to 0.0134 |
| Cs–O | 22 | 3.255 | 0.0401 | 0.0089 | 0.0472 | 2.995 to 3.752 | 0.0156 to 0.1394 |
| Au–O | 6 | 2.023 | 0.0007 | 0.0022 | 0.0027 | 1.975 to 2.067 | 0.0022 to 0.0032 |

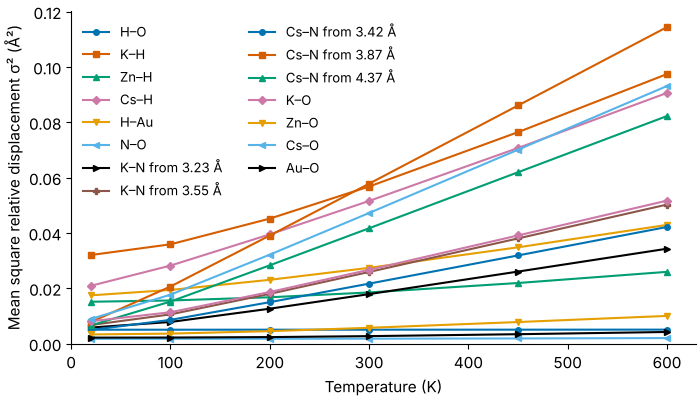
The mean σ² of each kind of near contact in S22. A stiff bond has a small value that rises slowly.

#### Pair distribution

Every pair within 13.5 Å adds a Gaussian of variance σ² at its distance. With ρᵢⱼ(r) the pairs of two elements per Å and per atom, each counted from both of its atoms, ρ the atoms per Å³ and w an element's weight, G(r) = Σ wᵢ·wⱼ·ρᵢⱼ(r)/(⟨w⟩²·r) − 4πr·ρ. Here ρ = 1/12.698. For X-rays w is taken as the atomic number, and for neutrons it is the natural element's scattering length in pymatgen's table. That length is negative for H, whose pairs with the other elements give negative peaks. At 300 K, in 1/Å²:

| r (Å) | X-rays | neutrons |
| --- | --- | --- |
| 1.20 | −0.51 | 5.84 |
| 1.30 | −0.66 | 5.23 |
| 1.40 | −1.37 | −1.32 |
| 1.50 | −1.48 | −1.59 |
| 1.60 | −1.57 | −1.81 |
| 1.70 | −1.66 | −2.04 |
| 1.80 | −1.54 | −1.87 |
| 1.90 | −0.06 | 0.22 |
| 2.00 | 1.96 | 2.02 |
| 2.10 | 0.22 | 1.62 |
| 2.20 | −1.15 | 1.22 |
| 2.30 | −2.03 | −2.78 |
| 2.40 | −2.09 | −3.58 |
| 2.50 | −2.05 | −3.72 |
| 2.60 | −1.97 | −3.08 |
| 2.70 | −1.71 | −2.15 |
| 2.80 | −0.82 | −1.23 |
| 2.90 | 0.66 | −0.37 |
| 3.00 | 1.63 | 0.34 |
| 3.10 | 2.40 | 1.04 |
| 3.20 | 3.11 | 1.55 |
| 3.30 | 2.89 | 1.57 |
| 3.40 | 1.99 | 1.17 |
| 3.50 | 1.13 | 0.72 |
| 3.60 | 0.63 | 0.36 |
| 3.70 | 0.37 | 0.00 |
| 3.80 | 0.27 | −0.24 |
| 3.90 | 0.24 | −0.21 |
| 4.00 | 0.15 | −0.08 |
| 4.10 | 0.00 | −0.14 |
| 4.20 | −0.20 | −0.26 |
| 4.30 | −0.52 | −0.30 |
| 4.40 | −0.78 | −0.17 |
| 4.50 | −0.73 | 0.17 |
| 4.60 | −0.46 | 0.45 |
| 4.70 | −0.22 | 0.45 |
| 4.80 | −0.16 | 0.37 |
| 4.90 | −0.24 | 0.47 |
| 5.00 | −0.41 | 0.63 |
| 5.10 | −0.67 | 0.58 |
| 5.20 | −0.77 | 0.32 |
| 5.30 | −0.47 | 0.02 |
| 5.40 | 0.20 | −0.15 |
| 5.50 | 0.95 | −0.14 |
| 5.60 | 1.34 | −0.06 |
| 5.70 | 1.08 | −0.06 |
| 5.80 | 0.44 | −0.12 |
| 5.90 | −0.01 | −0.10 |
| 6.00 | −0.07 | 0.01 |
| 6.10 | 0.07 | 0.13 |
| 6.20 | 0.15 | 0.18 |
| 6.30 | 0.11 | 0.16 |
| 6.40 | −0.03 | 0.09 |
| 6.50 | −0.19 | 0.03 |
| 6.60 | −0.19 | 0.00 |
| 6.70 | 0.08 | 0.00 |
| 6.80 | 0.41 | −0.02 |
| 6.90 | 0.49 | −0.08 |
| 7.00 | 0.19 | −0.23 |
| 7.10 | −0.29 | −0.44 |
| 7.20 | −0.73 | −0.68 |
| 7.30 | −0.97 | −0.86 |
| 7.40 | −0.98 | −0.91 |
| 7.50 | −0.85 | −0.79 |
| 7.60 | −0.70 | −0.55 |
| 7.70 | −0.62 | −0.26 |
| 7.80 | −0.62 | −0.02 |
| 7.90 | −0.69 | 0.09 |
| 8.00 | −0.79 | 0.07 |

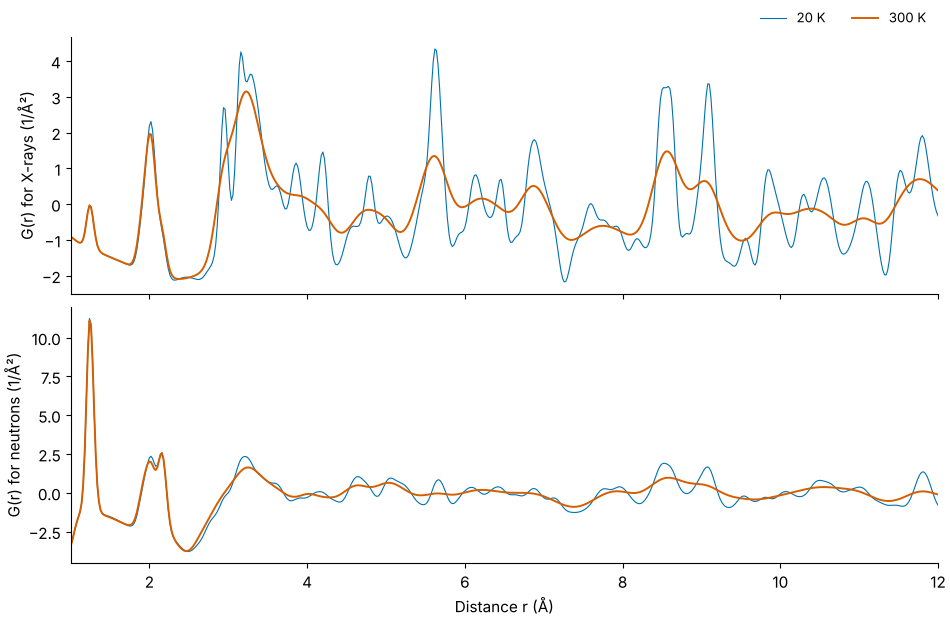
The reduced pair distribution function of S22 at 20 and 300 K, weighted for X-rays and for neutrons. The peaks' widths come from harmonic vibration alone, with no instrument's blur.

#### Kinetic energies and isotopes

An atom's kinetic energy K is half of its share of every mode's energy, and its mean force constant is its mass times its mean square angular frequency. K exceeds the classical 3kT/2 by an amount that, when hot, goes as the force constant over the mass, so among one element's sites the stiffest draws the heavy isotopes most. Modes too soft to count elsewhere are given their classical energy here. For a nominal isotope one unit heavier than the element's mean mass m, whether or not it has one, ln β = (K/kT − 3/2)/(m + 1), to first order in the mass. For the first site below at 300 K that is (161.556/25.852 − 1.5)/(1.01 + 1) = 2365.18×10⁻³. Between two phases at equilibrium the difference of their 1000 ln β is the vibrational part of the fractionation, per thousand. In the heaviest elements the nucleus's size matters more.

| Element | Atoms | Nearest neighbour (Å) | K at 20 K (meV) | K at 300 K | K at 600 K | Force constant (N/m) | 1000 ln β at 300 K | At 600 K |
| --- | --- | --- | --- | --- | --- | --- | --- | --- |
| H | 1 | 0.993 | 159.502 | 161.556 | 173.417 | 238 | 2365.18 | 923.32 |
| H | 1 | 0.974 | 163.160 | 165.355 | 178.575 | 275 | 2438.35 | 973.00 |
| H | 1 | 0.978 | 162.186 | 164.182 | 176.917 | 265 | 2415.76 | 957.04 |
| H | 1 | 0.968 | 159.648 | 162.465 | 177.694 | 284 | 2382.69 | 964.52 |
| H | 1 | 0.970 | 158.827 | 161.857 | 176.964 | 278 | 2370.97 | 957.49 |
| H | 1 | 0.979 | 163.281 | 164.989 | 177.287 | 264 | 2431.30 | 960.60 |
| H | 1 | 0.964 | 156.056 | 159.954 | 176.851 | 289 | 2334.32 | 956.40 |
| H | 1 | 0.983 | 161.143 | 163.717 | 176.781 | 259 | 2406.79 | 955.73 |
| H | 1 | 0.971 | 161.003 | 163.465 | 177.838 | 279 | 2401.95 | 965.90 |
| H | 1 | 0.967 | 157.537 | 160.682 | 176.701 | 284 | 2348.34 | 954.96 |
| H | 1 | 0.971 | 159.462 | 162.041 | 176.776 | 277 | 2374.52 | 955.68 |
| H | 1 | 0.975 | 160.429 | 162.824 | 176.503 | 267 | 2389.61 | 953.04 |
| N | 1 | 1.240 | 87.895 | 95.718 | 115.046 | 966 | 146.77 | 48.32 |
| N | 1 | 1.230 | 88.313 | 95.836 | 115.212 | 972 | 147.07 | 48.53 |
| N | 1 | 1.227 | 87.673 | 95.432 | 114.918 | 964 | 146.03 | 48.15 |
| N | 1 | 1.244 | 87.147 | 94.991 | 114.425 | 946 | 144.89 | 47.52 |
| N | 1 | 1.240 | 87.744 | 95.488 | 114.823 | 957 | 146.17 | 48.03 |
| N | 1 | 1.242 | 87.814 | 95.393 | 114.776 | 956 | 145.93 | 47.97 |
| O | 1 | 0.978 | 45.856 | 59.001 | 90.410 | 437 | 46.02 | 14.62 |
| O | 1 | 0.974 | 43.576 | 57.621 | 89.692 | 424 | 42.88 | 13.81 |
| O | 1 | 0.970 | 40.787 | 56.389 | 89.076 | 415 | 40.07 | 13.11 |
| O | 1 | 0.968 | 43.817 | 57.650 | 89.751 | 435 | 42.94 | 13.87 |
| O | 1 | 0.964 | 41.080 | 56.414 | 89.076 | 421 | 40.13 | 13.11 |
| O | 1 | 0.979 | 44.678 | 57.573 | 89.532 | 411 | 42.77 | 13.63 |
| O | 1 | 1.249 | 42.454 | 60.374 | 90.812 | 372 | 49.14 | 15.08 |
| O | 1 | 1.227 | 41.930 | 61.346 | 91.749 | 406 | 51.35 | 16.15 |
| O | 1 | 1.242 | 43.241 | 61.179 | 91.411 | 391 | 50.98 | 15.76 |
| O | 1 | 1.253 | 42.098 | 60.217 | 90.712 | 369 | 48.79 | 14.97 |
| O | 1 | 1.266 | 42.382 | 60.400 | 90.714 | 367 | 49.20 | 14.97 |
| O | 1 | 1.233 | 43.061 | 61.262 | 91.596 | 399 | 51.16 | 15.97 |
| O | 1 | 1.263 | 43.481 | 60.230 | 90.576 | 363 | 48.82 | 14.81 |
| O | 1 | 1.244 | 42.577 | 60.781 | 91.180 | 385 | 50.07 | 15.50 |
| O | 1 | 1.240 | 42.695 | 60.922 | 91.288 | 389 | 50.39 | 15.62 |
| O | 1 | 1.230 | 44.174 | 61.879 | 92.004 | 412 | 52.57 | 16.44 |
| O | 1 | 1.239 | 43.851 | 61.331 | 91.532 | 395 | 51.32 | 15.90 |
| O | 1 | 1.263 | 42.206 | 59.880 | 90.373 | 357 | 48.02 | 14.58 |
| O | 1 | 1.293 | 43.612 | 60.001 | 90.197 | 347 | 48.29 | 14.38 |
| O | 1 | 1.291 | 46.386 | 61.282 | 90.948 | 368 | 51.21 | 15.24 |
| O | 1 | 1.240 | 41.945 | 60.872 | 91.284 | 389 | 50.28 | 15.62 |
| O | 1 | 1.244 | 40.996 | 60.383 | 90.948 | 378 | 49.16 | 15.24 |
| O | 1 | 1.248 | 42.388 | 60.438 | 90.894 | 375 | 49.29 | 15.18 |
| O | 1 | 1.267 | 43.615 | 60.338 | 90.607 | 363 | 49.06 | 14.85 |
| O | 1 | 0.967 | 40.570 | 55.413 | 88.510 | 406 | 37.85 | 12.46 |
| O | 1 | 1.877 | 45.111 | 57.005 | 87.564 | 263 | 41.48 | 11.39 |
| O | 1 | 0.971 | 41.262 | 55.794 | 88.654 | 401 | 38.72 | 12.63 |
| O | 1 | 0.983 | 40.242 | 58.723 | 92.126 | 562 | 45.38 | 16.58 |
| O | 1 | 0.975 | 41.759 | 56.656 | 89.096 | 404 | 40.68 | 13.13 |
| O | 1 | 0.971 | 40.596 | 55.427 | 88.467 | 398 | 37.88 | 12.41 |
| K | 1 | 2.770 | 10.655 | 39.905 | 78.126 | 36 | 1.09 | 0.28 |
| Zn | 1 | 1.937 | 15.836 | 42.190 | 79.349 | 190 | 1.99 | 0.52 |
| Zn | 1 | 1.911 | 16.365 | 42.380 | 79.454 | 201 | 2.10 | 0.55 |
| Zn | 1 | 1.998 | 15.295 | 41.549 | 78.991 | 151 | 1.61 | 0.42 |
| Zn | 1 | 1.877 | 16.849 | 42.425 | 79.474 | 203 | 2.13 | 0.56 |
| Zn | 1 | 1.957 | 15.494 | 41.797 | 79.129 | 166 | 1.76 | 0.46 |
| Zn | 1 | 1.894 | 16.588 | 42.420 | 79.472 | 203 | 2.12 | 0.56 |
| Cs | 1 | 2.995 | 5.934 | 39.132 | 77.735 | 38 | 0.10 | 0.03 |
| Cs | 1 | 3.025 | 5.708 | 39.106 | 77.721 | 35 | 0.09 | 0.02 |
| Au | 1 | 2.025 | 8.391 | 39.991 | 78.194 | 203 | 0.24 | 0.06 |
| Au | 1 | 2.021 | 8.559 | 40.071 | 78.239 | 218 | 0.25 | 0.07 |
| Au | 1 | 1.975 | 8.902 | 40.197 | 78.309 | 241 | 0.28 | 0.07 |

### Limits

As a test, six supercells were drawn from the harmonic phonons' own distribution of displacements, with zero-point motion. This is the rms force that the harmonic constants miss in them, as a share of the whole, at the first of 100, 300 and 600 K where it passes 40%. The test's supercell is smaller than the phonons', and has harmonic constants of its own. A large share need not shift an element's mean frequency much.

| T (K) | All atoms of S22 | H | N | O | K | Zn | Cs | Au |
| --- | --- | --- | --- | --- | --- | --- | --- | --- |
| 100 | 39% | 47% | 21% | 41% | 27% | 26% | 27% | 17% |
| 300 | 48% | 49% | 29% | 52% | 45% | 43% | 49% | 27% |

The motion is harmonic, so the peaks are symmetric. These values have no error bar of their own. In S22 48% of the rms force at 300 K isn't harmonic, so its values at that temperature and above are rough. For H in S22 47% of the rms force isn't harmonic at 100 K, so that element's motion is rough from there. No separate long-range electric term is added to the phonons, so the splitting of longitudinal from transverse optical modes is missing at Γ and rough near it. The Cs–O shell has no clear end, as the next distance after 3.752 Å is 3.942 Å. A shell ends at the widest gap in its distances that begins within 1.35 times the shortest. For loose contacts a small change of structure can move that end far, so their counts and means can't be compared between polymorphs. The Zn–H contacts stop at 2.715 Å, and the next is at 3.215 Å. The H–Au contacts stop at 3.027 Å, and the next is at 3.248 Å. Hydrogen's ln β is rough, since it is first order in a mass that doubles.

## Optical properties of Cs2KZn6H12Au3N6O30 in polymorph S22

It is one ordered structure, in space group P1.

#### Set-up

The cell has 60 atoms, and these vectors in Å, which fix the axes x, y and z and all fractional coordinates: a₁ = (8.3824, -0.0917, -0.0544); a₂ = (-3.7977, 7.7354, -0.0304); a₃ = (-1.4961, -2.0024, 11.5629). The ground state is that of r²SCAN+rVV10 in VASP, at 600 eV on a 3×3×2 mesh, with 378 valence electrons.

```
       N       E                     dE             d eps       ncg     rms          rms(c)
DAV:   1    -0.585090450789E+03   -0.58509E+03   -0.98092E+00  7880   0.262E+01    0.456E+00
DAV:   2    -0.584926005032E+03    0.16445E+00   -0.14881E+00  8368   0.220E+01    0.514E+00
DAV:   3    -0.584938099791E+03   -0.12095E-01   -0.17979E-01  9024   0.312E+00    0.432E+00
DAV:   4    -0.584931043671E+03    0.70561E-02   -0.30925E-02  9040   0.338E+00    0.132E+00
DAV:   5    -0.584928942516E+03    0.21012E-02   -0.26191E-02  9344   0.132E+00    0.518E-01
DAV:   6    -0.584928462941E+03    0.47957E-03   -0.78164E-03  9024   0.953E-01    0.404E-01
DAV:   7    -0.584928465699E+03   -0.27576E-05   -0.17903E-03  8080   0.559E-01    0.257E-01
DAV:   8    -0.584927937476E+03    0.52822E-03   -0.72290E-04  8616   0.717E-01    0.101E-01
DAV:   9    -0.584927899464E+03    0.38012E-04   -0.55045E-04  8336   0.213E-01    0.579E-02
DAV:  10    -0.584927893247E+03    0.62164E-05   -0.65265E-05  4736   0.120E-01
   1 F= -.58492789E+03 E0= -.58492789E+03  d E =-.854995E-96
```

Its density was then held while many empty bands were found on other meshes. ε₂ is the sum of the squared dipoles of all the vertical transitions at each energy, integrated by tetrahedra, and ε₁ follows from it by the Kramers–Kronig relation. This treats electrons and holes as independent, so it has no excitons, no local fields and no transitions that need a phonon. These are the optical run's main settings.

```
ENCUT = 600
NBANDS = 402
ISMEAR = -5
SIGMA = 0.03
METAGGA = R2SCAN
LUSE_VDW = True
BPARAM = 11.95
CPARAM = 0.0093
ICHARG = 11
LOPTICS = True
OMEGAMAX = 120
NEDOS = 12001
CSHIFT = 1e-06
```

#### Convergence

On the 3×2×2 mesh VASP's real part begins with the static tensor:

```
  frequency dependent      REAL DIELECTRIC FUNCTION (independent particle, no local field effects) density-density
     E(ev)        X           Y           Z          XY          YZ          ZX
    0.000000    3.095269    3.170787    2.927871    0.059720   -0.179472   -0.005517
```

On the 4×3×2 mesh VASP's real part begins with the static tensor:

```
  frequency dependent      REAL DIELECTRIC FUNCTION (independent particle, no local field effects) density-density
     E(ev)        X           Y           Z          XY          YZ          ZX
    0.000000    3.090477    3.160738    2.924268    0.062497   -0.179597   -0.005702
```

| Mesh | Distinct points | Bands | Complete to (eV) | Least direct gap (eV) | ε₁(0) along x | Along y | Along z | Mean |
| --- | --- | --- | --- | --- | --- | --- | --- | --- |
| 3×2×2 | 8 | 416 | 24.45 | 2.167 | 3.095 | 3.171 | 2.928 | 3.065 |
| 4×3×2 | 14 | 416 | 24.38 | 2.195 | 3.091 | 3.161 | 2.924 | 3.058 |

A run is complete up to its top band's lowest level, measured from the valence top. VASP rounds the number of bands up to suit its processors, so two meshes can have unlike numbers. The finer mesh is the one used from here on. As a check, the static limit was also summed directly from the dipoles at the mesh's points, as ε = 1 + (8π e²/V) Σ w r²/ΔE, where r² is the squared dipole as a mean over x, y and z, with e² = 14.400 eV Å, V = 744.17 Å³ and w each point's weight with its spins. That gives 3.054, against 3.058 from VASP. Up to 22 eV, where both runs are complete, this sum is 2.942 on the coarser mesh and 2.939 on the finer. The table shows how this sum and the oscillator strengths build up with the transitions' energy.

| Up to (eV) | ε₁(0) so far | Electrons' worth of strength |
| --- | --- | --- |
| 3 | 1.012 | 0.05 |
| 4 | 1.065 | 0.42 |
| 5 | 1.192 | 1.85 |
| 6 | 1.592 | 8.62 |
| 7 | 1.776 | 12.74 |
| 8 | 1.893 | 16.28 |
| 9 | 1.991 | 20.12 |
| 10 | 2.090 | 24.97 |
| 12 | 2.268 | 36.50 |
| 14 | 2.438 | 52.18 |
| 16 | 2.642 | 76.77 |
| 18 | 2.792 | 100.02 |
| 20 | 2.877 | 116.51 |
| 22 | 2.939 | 131.19 |
| 24 | 2.988 | 145.09 |
| 26 | 3.018 | 155.05 |
| 28 | 3.033 | 160.83 |
| 30 | 3.040 | 164.35 |
| all | 3.054 | 175.31 |

A complete set of bands would give about the cell's 378 electrons, so 203 are missing, all in transitions above 24.38 eV. One electron's strength at the energy ΔE adds (4π e² ħ²/mV)/ΔE² = 1.85 eV²/ΔE² to the static permittivity. So the permittivity here is too low, by at most 203 × 1.85/24.38² = 0.63, and by less as far as those transitions lie higher.

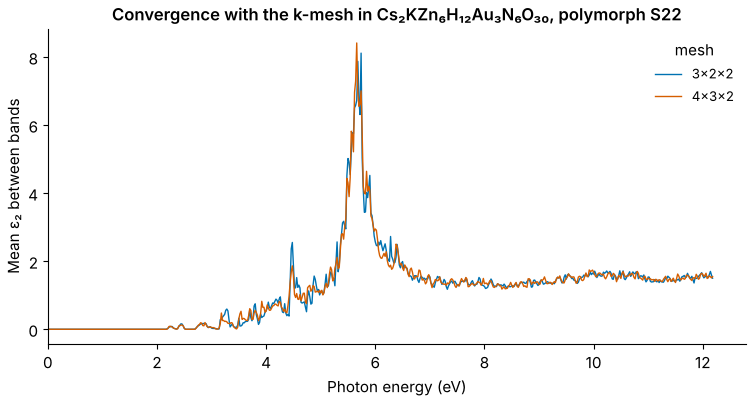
The mean ε₂ of transitions between bands on each k-mesh, as calculated, with no shift and no further smoothing.

#### The gap

The band edges were sought on the finer mesh and in a further run at the held density, at Γ and at the band edges' own points. These are VASP's levels in eV round the gap, where the edges and the least direct gap lie.

```
 k-point     1 :       0.2500    0.3333    0.5000
  band No.  band energies     occupation
    188       1.1240      2.00000
    189       1.9419      2.00000
    190       4.1371      0.00000
    191       4.3545      0.00000
 k-point     3 :       0.5000    0.0000    0.0000
  band No.  band energies     occupation
    188       1.1879      2.00000
    189       1.8472      2.00000
    190       4.1109      0.00000
    191       4.3543      0.00000
```

So r²SCAN+rVV10 has the valence top at (0.25, 0.333, 0.5) and the conduction bottom at (0.5, 0, 0), and its gap is 4.1109 − 1.9419 = 2.169 eV. The least direct gap is 2.195 eV, at (0.25, 0.333, 0.5).

A semilocal functional tends to make gaps too narrow, so the levels were calculated again in the hybrid HSE06. A gap needs fewer k-points than a spectrum does. It was run at 500 eV on a 2×2×2 mesh, with the band edges' own points added at no weight where the mesh lacks them. r²SCAN was run first with the same settings and no rVV10, to give the starting orbitals and a gap to compare with.

```
 k-point     7 :       0.0000    0.5000    0.5000
  band No.  band energies     occupation
    188       1.0678      2.00000
    189       2.0056      2.00000
    190       4.1632      0.00000
    191       4.3641      0.00000
 k-point     2 :       0.5000    0.0000    0.0000
  band No.  band energies     occupation
    188       1.2112      2.00000
    189       1.8726      2.00000
    190       4.1285      0.00000
    191       4.3723      0.00000
```

Its gap is 4.1285 − 2.0056 = 2.123 eV, and its least direct gap among these few points 2.158 eV. The hybrid then took these settings and cycles.

```
ENCUT = 500
NBANDS = 208
GGA = PE
LHFCALC = True
HFSCREEN = 0.20787
PRECFOCK = Fast
```

```
       N       E                     dE             d eps       ncg     rms          rms(c)
DAV:   1    -0.392962130238E+03   -0.39296E+03   -0.44036E+00  7480   0.477E+01    0.168E+01
DAV:   2    -0.393115102996E+03   -0.15297E+00   -0.12958E+00  7224   0.611E+00    0.159E+01
DAV:   3    -0.393114799542E+03    0.30345E-03   -0.98733E-02  7880   0.322E+00    0.129E+01
DAV:   4    -0.393113299010E+03    0.15005E-02   -0.20989E-02  6904   0.159E+00    0.100E+01
DAV:   5    -0.393112767322E+03    0.53169E-03   -0.38685E-03  3632   0.605E-01    0.756E+00
DAV:   6    -0.393112456758E+03    0.31056E-03   -0.18424E-03  3000   0.309E-01    0.575E+00
DAV:   7    -0.393112291905E+03    0.16485E-03   -0.94391E-04  2664   0.242E-01
   1 F= -.39311229E+03 E0= -.39311229E+03  d E =-.180783E-38
```

These are its levels at every point that was run.

```
 k-point     1 :       0.0000    0.0000    0.0000
  band No.  band energies     occupation
    188       0.5120      2.00000
    189       1.2795      2.00000
    190       4.7235      0.00000
    191       4.7716      0.00000
 k-point     2 :       0.5000    0.0000    0.0000
  band No.  band energies     occupation
    188       0.5796      2.00000
    189       1.3305      2.00000
    190       4.6575      0.00000
    191       4.9065      0.00000
 k-point     3 :       0.0000    0.5000    0.0000
  band No.  band energies     occupation
    188       0.4889      2.00000
    189       1.4596      2.00000
    190       4.7126      0.00000
    191       4.9050      0.00000
 k-point     4 :       0.5000    0.5000    0.0000
  band No.  band energies     occupation
    188       0.4612      2.00000
    189       1.3818      2.00000
    190       4.6672      0.00000
    191       4.9367      0.00000
 k-point     5 :       0.0000    0.0000    0.5000
  band No.  band energies     occupation
    188       0.5125      2.00000
    189       1.2801      2.00000
    190       4.7173      0.00000
    191       4.7648      0.00000
 k-point     6 :       0.5000    0.0000    0.5000
  band No.  band energies     occupation
    188       0.5778      2.00000
    189       1.3316      2.00000
    190       4.6675      0.00000
    191       4.9024      0.00000
 k-point     7 :       0.0000    0.5000    0.5000
  band No.  band energies     occupation
    188       0.4886      2.00000
    189       1.4608      2.00000
    190       4.7023      0.00000
    191       4.8957      0.00000
 k-point     8 :       0.5000    0.5000    0.5000
  band No.  band energies     occupation
    188       0.4612      2.00000
    189       1.3823      2.00000
    190       4.6743      0.00000
    191       4.9284      0.00000
 k-point     9 :       0.0000    0.3333    0.5000
  band No.  band energies     occupation
    188       0.4819      2.00000
    189       1.4149      2.00000
    190       4.7049      0.00000
    191       4.8639      0.00000
 k-point    10 :       0.3333    0.0000    0.0000
  band No.  band energies     occupation
    188       0.5595      2.00000
    189       1.3171      2.00000
    190       4.6650      0.00000
    191       4.8851      0.00000
```

The valence top lies at (0, 0.5, 0.5) and the conduction bottom at (0.5, 0, 0), so the gap is 4.6575 − 1.4608 = 3.197 eV. Among these points the least direct gap is 3.241 eV, at (0, 0.5, 0.5). At the same settings the hybrid thus changes the gap by +1.074 eV. Those settings, with no rVV10, a lower cutoff and fewer points, take the gap from r²SCAN+rVV10's 2.169 to 2.123 eV, which no error bar here covers. Against the gap of the spectrum's own bands, HSE06's lies 3.1967 − 2.1690 = 1.0277 eV higher. Moving all their empty levels up by that puts their least direct gap at 2.195 + 1.028 = 3.22 eV.

For an error bar both were run again on a 2×2×1 mesh. First r²SCAN, then HSE06:

```
 k-point     3 :       0.0000    0.5000    0.0000
  band No.  band energies     occupation
    188       1.0689      2.00000
    189       2.0035      2.00000
    190       4.1709      0.00000
    191       4.3715      0.00000
 k-point     2 :       0.5000    0.0000    0.0000
  band No.  band energies     occupation
    188       1.2102      2.00000
    189       1.8718      2.00000
    190       4.1285      0.00000
    191       4.3721      0.00000
```

```
 k-point     3 :       0.0000    0.5000    0.0000
  band No.  band energies     occupation
    188       0.4880      2.00000
    189       1.4587      2.00000
    190       4.7128      0.00000
    191       4.9049      0.00000
 k-point     2 :       0.5000    0.0000    0.0000
  band No.  band energies     occupation
    188       0.5785      2.00000
    189       1.3297      2.00000
    190       4.6577      0.00000
    191       4.9064      0.00000
```

Here the gaps are 4.1285 − 2.0035 = 2.125 eV and 4.6577 − 1.4587 = 3.199 eV, so the hybrid's change is +1.074 eV. HSE06's gaps on the two meshes differ by |3.1967 − 3.1990| = 0.0023 eV.

Heavy atoms' orbitals make up part of the band edges, so r²SCAN was also run with spinors and spin–orbit coupling, self-consistently on a 2×2×1 mesh with the band edges' own points added. Without the coupling it gave edges that are already printed above. These are the edges with it, where each level holds one electron.

```
 k-point     3 :       0.0000    0.5000    0.0000
  band No.  band energies     occupation
    375       1.2374      1.00000
    376       1.2374      1.00000
    377       2.0839      1.00000
    378       2.0839      1.00000
    379       4.1729      0.00000
    380       4.1729      0.00000
    381       4.3749      0.00000
    382       4.3749      0.00000
 k-point     2 :       0.5000    0.0000    0.0000
  band No.  band energies     occupation
    375       1.3761      1.00000
    376       1.3761      1.00000
    377       1.9674      1.00000
    378       1.9674      1.00000
    379       4.1312      0.00000
    380       4.1312      0.00000
    381       4.3751      0.00000
    382       4.3751      0.00000
```

The gap goes from 4.1285 − 2.0035 = 2.125 eV to 4.1312 − 2.0839 = 2.047 eV, a change of -0.078 eV. Added to HSE06's gap, that gives 3.12 eV. The spectrum below leaves the coupling out.

#### Which transitions are allowed

A transition's oscillator strength along an axis is f = ΔE |r|² / (ħ²/2m), with r the dipole between its two states, read from VASP's file WAVEDER. It is added up over degenerate levels, for one spin. ħ²/2m is 3.810 eV Å². Here and below, physical constants are CODATA's. V1 is the highest filled band and C1 the lowest empty one. Here a transition counts as allowed if f reaches 0.05 along some axis, as forbidden if it stays under 0.001, and as weak in between. These are the lowest at the points of the further run, among those from at most the 11 highest filled bands to at most the 7 lowest empty ones, with r²SCAN+rVV10's own energies.

At (0.25, 0.333, 0.5):

| ΔE (eV) | From | To | r² along x, y, z (Å²) | f along x | f along y | f along z | Kind |
| --- | --- | --- | --- | --- | --- | --- | --- |
| 2.195 | V1 (Au d 58% and O p 29%) | C1 (O p 51% and N p 43%) | 0.0040, 0.0076, 0.0034 | 0.0023 | 0.0044 | 0.0019 | weak |
| 2.413 | V1 (Au d 58% and O p 29%) | C2 (O p 49% and N p 42%) | 0.0026, 0.0358, 0.0010 | 0.0016 | 0.0227 | 0.0006 | weak |
| 2.736 | V1 (Au d 58% and O p 29%) | C3 (O p 48% and N p 43%) | 0.0142, 0.0023, 0.0011 | 0.0102 | 0.0017 | 0.0008 | weak |
| 2.802 | V1 (Au d 58% and O p 29%) | C4 (O p 46% and N p 36%) | 0.0029, 0.0356, 0.0010 | 0.0022 | 0.0262 | 0.0008 | weak |
| 2.898 | V1 (Au d 58% and O p 29%) | C5 (O p 49% and N p 41%) | 0.0033, 0.0105, 0.0040 | 0.0025 | 0.0080 | 0.0031 | weak |
| 2.937 | V1 (Au d 58% and O p 29%) | C6 (O p 51% and N p 43%) | 0.0000, 0.0010, 0.0001 | 0.0000 | 0.0008 | 0.0001 | forbidden |
| 3.013 | V2 (Au d 51% and O p 33%) | C1 (O p 51% and N p 43%) | 0.0021, 0.0030, 0.0038 | 0.0016 | 0.0024 | 0.0030 | weak |
| 3.178 | V3 (Au d 41% and O p 40%) | C1 (O p 51% and N p 43%) | 0.0023, 0.0028, 0.0130 | 0.0019 | 0.0024 | 0.0109 | weak |
| 3.230 | V2 (Au d 51% and O p 33%) | C2 (O p 49% and N p 42%) | 0.0061, 0.0027, 0.0020 | 0.0052 | 0.0023 | 0.0017 | weak |
| 3.243 | V1 (Au d 58% and O p 29%) | C7 (O p 40%, Au d 18% and N p 16%) | 0.0089, 0.1756, 0.0075 | 0.0076 | 0.1495 | 0.0064 | allowed |
| 3.319 | V4 (Au d 49% and O p 36%) | C1 (O p 51% and N p 43%) | 0.0004, 0.0002, 0.0047 | 0.0003 | 0.0002 | 0.0041 | weak |
| 3.396 | V3 (Au d 41% and O p 40%) | C2 (O p 49% and N p 42%) | 0.0045, 0.0045, 0.0010 | 0.0040 | 0.0040 | 0.0009 | weak |

At (0, 0.333, 0.5):

| ΔE (eV) | From | To | r² along x, y, z (Å²) | f along x | f along y | f along z | Kind |
| --- | --- | --- | --- | --- | --- | --- | --- |
| 2.217 | V1 (Au d 58% and O p 29%) | C1 (O p 51% and N p 43%) | 0.0001, 0.0008, 0.0068 | 0.0001 | 0.0005 | 0.0040 | weak |
| 2.386 | V1 (Au d 58% and O p 29%) | C2 (O p 46% and N p 39%) | 0.0028, 0.0353, 0.0017 | 0.0018 | 0.0221 | 0.0010 | weak |
| 2.726 | V1 (Au d 58% and O p 29%) | C3 (O p 42% and N p 34%) | 0.0102, 0.0062, 0.0024 | 0.0073 | 0.0044 | 0.0017 | weak |
| 2.820 | V1 (Au d 58% and O p 29%) | C4 (O p 48% and N p 40%) | 0.0032, 0.0250, 0.0029 | 0.0024 | 0.0185 | 0.0021 | weak |
| 2.854 | V1 (Au d 58% and O p 29%) | C5 (O p 50% and N p 40%) | 0.0036, 0.0029, 0.0037 | 0.0027 | 0.0021 | 0.0028 | weak |
| 2.935 | V1 (Au d 58% and O p 29%) | C6 (O p 50% and N p 44%) | 0.0003, 0.0056, 0.0009 | 0.0003 | 0.0043 | 0.0007 | weak |
| 3.059 | V2 (Au d 50% and O p 35%) | C1 (O p 51% and N p 43%) | 0.0013, 0.0011, 0.0055 | 0.0011 | 0.0009 | 0.0044 | weak |
| 3.172 | V1 (Au d 58% and O p 29%) | C7 (O p 44%, N p 24% and Au d 12%) | 0.0010, 0.0749, 0.0065 | 0.0008 | 0.0623 | 0.0054 | allowed |
| 3.180 | V3 (Au d 44%, O p 36% and Au s 10%) | C1 (O p 51% and N p 43%) | 0.0003, 0.0043, 0.0125 | 0.0002 | 0.0036 | 0.0105 | weak |
| 3.228 | V2 (Au d 50% and O p 35%) | C2 (O p 46% and N p 39%) | 0.0032, 0.0007, 0.0011 | 0.0027 | 0.0006 | 0.0009 | weak |
| 3.334 | V4 (Au d 46% and O p 38%) | C1 (O p 51% and N p 43%) | 0.0005, 0.0032, 0.0044 | 0.0005 | 0.0028 | 0.0038 | weak |
| 3.349 | V3 (Au d 44%, O p 36% and Au s 10%) | C2 (O p 46% and N p 39%) | 0.0053, 0.0111, 0.0001 | 0.0047 | 0.0098 | 0.0001 | weak |

At (0.333, 0, 0):

| ΔE (eV) | From | To | r² along x, y, z (Å²) | f along x | f along y | f along z | Kind |
| --- | --- | --- | --- | --- | --- | --- | --- |
| 2.284 | V1 (Au d 60% and O p 27%) | C1 (O p 49% and N p 42%) | 0.0237, 0.0057, 0.0038 | 0.0142 | 0.0034 | 0.0022 | weak |
| 2.502 | V1 (Au d 60% and O p 27%) | C2 (O p 48% and N p 41%) | 0.0095, 0.0060, 0.0018 | 0.0063 | 0.0039 | 0.0012 | weak |
| 2.843 | V1 (Au d 60% and O p 27%) | C3 (O p 48% and N p 42%) | 0.0041, 0.0006, 0.0023 | 0.0031 | 0.0004 | 0.0018 | weak |
| 2.918 | V1 (Au d 60% and O p 27%) | C4 (O p 43% and N p 32%) | 0.0118, 0.0176, 0.0013 | 0.0090 | 0.0135 | 0.0010 | weak |
| 2.931 | V2 (Au d 54% and O p 32%) | C1 (O p 49% and N p 42%) | 0.0007, 0.0002, 0.0024 | 0.0006 | 0.0001 | 0.0018 | weak |
| 2.994 | V1 (Au d 60% and O p 27%) | C5 (O p 52% and N p 42%) | 0.0007, 0.0009, 0.0008 | 0.0006 | 0.0007 | 0.0006 | forbidden |
| 3.066 | V1 (Au d 60% and O p 27%) | C6 (O p 51% and N p 43%) | 0.0001, 0.0006, 0.0005 | 0.0001 | 0.0005 | 0.0004 | forbidden |
| 3.149 | V2 (Au d 54% and O p 32%) | C2 (O p 48% and N p 41%) | 0.0008, 0.0009, 0.0025 | 0.0007 | 0.0008 | 0.0021 | weak |
| 3.156 | V3 (Au d 43%, O p 37% and Au s 11%) | C1 (O p 49% and N p 42%) | 0.0108, 0.0005, 0.0104 | 0.0089 | 0.0004 | 0.0086 | weak |
| 3.236 | V1 (Au d 60% and O p 27%) | C7 (O p 41%, N p 23% and Au d 11%) | 0.0171, 0.0316, 0.0006 | 0.0145 | 0.0268 | 0.0005 | weak |
| 3.281 | V4 (Au d 44% and O p 41%) | C1 (O p 49% and N p 42%) | 0.0025, 0.0019, 0.0038 | 0.0022 | 0.0016 | 0.0033 | weak |
| 3.374 | V3 (Au d 43%, O p 37% and Au s 11%) | C2 (O p 48% and N p 41%) | 0.0170, 0.0053, 0.0006 | 0.0150 | 0.0047 | 0.0005 | weak |

At Γ:

| ΔE (eV) | From | To | r² along x, y, z (Å²) | f along x | f along y | f along z | Kind |
| --- | --- | --- | --- | --- | --- | --- | --- |
| 2.370 | V1 (Au d 62% and O p 24%) | C1 (O p 51% and N p 43%) | 0.0001, 0.0003, 0.0123 | 0.0000 | 0.0002 | 0.0076 | weak |
| 2.445 | V1 (Au d 62% and O p 24%) | C2 (O p 40%, N p 31% and Au d 12%) | 0.0021, 0.0334, 0.0037 | 0.0014 | 0.0215 | 0.0024 | weak |
| 2.813 | V1 (Au d 62% and O p 24%) | C3 (O p 38%, N p 26% and Au d 14%) | 0.0063, 0.0508, 0.0008 | 0.0047 | 0.0375 | 0.0006 | weak |
| 2.935 | V1 (Au d 62% and O p 24%) | C4 (O p 49% and N p 43%) | 0.0001, 0.0070, 0.0042 | 0.0001 | 0.0054 | 0.0032 | weak |
| 2.974 | V2 (Au d 50% and O p 35%) | C1 (O p 51% and N p 43%) | 0.0032, 0.0000, 0.0006 | 0.0025 | 0.0000 | 0.0005 | weak |
| 2.997 | V1 (Au d 62% and O p 24%) | C5 (O p 53% and N p 42%) | 0.0008, 0.0000, 0.0007 | 0.0006 | 0.0000 | 0.0006 | forbidden |
| 3.049 | V2 (Au d 50% and O p 35%) | C2 (O p 40%, N p 31% and Au d 12%) | 0.0047, 0.0002, 0.0021 | 0.0038 | 0.0002 | 0.0017 | weak |
| 3.103 | V1 (Au d 62% and O p 24%) | C6 (O p 50% and N p 44%) | 0.0010, 0.0003, 0.0000 | 0.0008 | 0.0003 | 0.0000 | forbidden |
| 3.167 | V1 (Au d 62% and O p 24%) | C7 (O p 46% and N p 37%) | 0.0001, 0.0289, 0.0002 | 0.0001 | 0.0240 | 0.0002 | weak |
| 3.257 | V3 (Au d 50%, O p 31% and Au s 11%) | C1 (O p 51% and N p 43%) | 0.0004, 0.0004, 0.0048 | 0.0004 | 0.0003 | 0.0041 | weak |
| 3.332 | V3 (Au d 50%, O p 31% and Au s 11%) | C2 (O p 40%, N p 31% and Au d 12%) | 0.0004, 0.0001, 0.0019 | 0.0003 | 0.0001 | 0.0016 | weak |
| 3.398 | V4 (O p 50% and Au d 35%) | C1 (O p 51% and N p 43%) | 0.0004, 0.0022, 0.0022 | 0.0004 | 0.0019 | 0.0019 | weak |

The lowest transition, at (0.25, 0.333, 0.5), goes from Au d 58% and O p 29% to O p 51% and N p 43%. It is weak, with f = 0.004 along y. The lowest allowed one at the points listed lies 0.977 eV higher, at (0, 0.333, 0.5).

#### The spectrum

These are rows of VASP's imaginary part, every 0.1 eV and then every 0.5, on the 4×3×2 mesh, from just under the gap, before any shift.

```
  frequency dependent IMAGINARY DIELECTRIC FUNCTION (independent particle, no local field effects) density-density
     E(ev)      X         Y         Z        XY        YZ        ZX
    1.900000    0.000000    0.000000    0.000000    0.000000    0.000000    0.000000
    2.000000    0.000000    0.000000    0.000000    0.000000    0.000000    0.000000
    2.100000    0.000000    0.000000    0.000000    0.000000    0.000000    0.000000
    2.200000    0.016787    0.020762    0.012771    0.014243   -0.003230   -0.006690
    2.300000    0.040162    0.020314    0.052008    0.019212   -0.017927   -0.025763
    2.400000    0.029663    0.303155    0.015186    0.039926    0.017245   -0.007962
    2.500000    0.037018    0.038159    0.008558    0.030221    0.010122    0.014715
    2.600000    0.000000    0.000000    0.000000    0.000000    0.000000    0.000000
    2.700000    0.000000    0.000000    0.000000    0.000000    0.000000    0.000000
    2.800000    0.150897    0.428519    0.036041    0.043414    0.005882    0.048439
    2.900000    0.082384    0.298887    0.044256    0.080500   -0.045699    0.001744
    3.000000    0.024189    0.046655    0.041725    0.005630   -0.028477    0.000355
    3.100000    0.007801    0.000943    0.004296    0.000097   -0.001252   -0.000891
    3.200000    0.083710    0.573381    0.115239    0.060858   -0.133353    0.029241
    3.300000    0.141440    0.282747    0.097254    0.058660   -0.059977    0.054995
    3.400000    0.150501    0.074954    0.032819    0.069438   -0.022577   -0.024708
    3.500000    0.539118    0.455805    0.088138   -0.027450   -0.040522    0.056972
    3.600000    0.142493    0.661070    0.101387   -0.078204   -0.081637   -0.064417
    3.700000    0.568010    1.113603    0.130309    0.145310   -0.122174   -0.071735
    3.800000    0.931661    0.684004    0.192226    0.264295   -0.125644   -0.203401
    3.900000    0.250527    0.650726    0.097881    0.061395   -0.122315   -0.034667
    4.000000    0.365941    0.974789    0.114273   -0.073464   -0.149150   -0.013770
    4.100000    0.397086    1.148879    0.336963    0.042056   -0.131799   -0.033134
    4.200000    0.525535    1.187607    0.388843    0.183189   -0.208999    0.064060
    4.300000    0.736095    0.746822    0.355795    0.169355   -0.141765    0.113866
    4.400000    0.709446    1.138798    0.333607    0.079271   -0.047012    0.066455
    4.500000    1.076814    3.246469    0.642986    0.343417   -0.211837   -0.151484
    4.600000    0.608287    1.372787    0.648570    0.057459   -0.165056    0.021311
    4.700000    1.352909    1.414313    0.412983    0.100436   -0.040220    0.042315
    4.800000    1.774522    1.583417    0.790125    0.069703   -0.021351    0.028931
    4.900000    1.414313    1.014121    0.620193   -0.213470    0.187849   -0.133825
    5.000000    1.461716    0.936893    0.718881    0.081926   -0.029058    0.069475
    5.100000    1.281795    1.484978    1.309989    0.088825   -0.245253    0.086670
    5.200000    1.700058    1.801454    2.072746   -0.085279   -0.221457    0.225471
    5.300000    1.960078    2.560110    2.064224   -0.438194   -0.685224    0.079269
    5.400000    2.197363    3.685857    2.158709    0.330700   -0.980654   -0.205062
    5.500000    4.612269    5.810262    2.924278    0.629130   -0.446527   -0.042551
    5.600000    6.202067    5.726931    3.361061    0.517532   -1.836858    0.363949
    5.700000    6.742097    7.918666    6.441958    1.237498   -2.678348   -0.571648
    5.800000    3.593020    4.785440    3.778210    0.264036   -1.306221    0.247418
    5.900000    3.618491    4.912243    4.819466    0.032722    0.151028    0.515011
    6.000000    3.293631    3.299024    2.262506    0.192314   -0.572330    0.119627
    6.100000    2.183515    2.182182    1.658661    0.212003   -0.266345   -0.018074
    6.200000    2.660103    1.687849    2.806519   -0.132592   -0.134029   -0.043313
    6.300000    2.252237    1.229509    1.829447    0.010567   -0.177678    0.022563
    6.400000    2.750923    2.447036    2.125786    0.110586   -0.194701   -0.115789
    6.500000    2.032948    1.570513    1.846025    0.012921   -0.287170   -0.076077
    6.600000    1.928503    1.322270    1.427320    0.168931   -0.247175   -0.286893
    6.700000    1.686146    1.363004    1.559983    0.038455   -0.128211   -0.243761
    6.800000    1.649972    1.578643    2.059286    0.142852   -0.175004   -0.388109
    6.900000    1.446512    1.319690    1.567950    0.089478    0.061607   -0.109738
    7.000000    1.413471    1.350371    1.736993    0.221550   -0.145884   -0.053054
    7.100000    1.341607    1.357135    1.751813    0.132568    0.041629   -0.185538
    7.200000    1.365905    1.235626    1.541255    0.083469    0.101025   -0.041681
    7.300000    1.248408    1.079419    1.503915    0.063351   -0.058229    0.033243
    7.400000    1.724398    1.137732    1.610721    0.293215   -0.055838   -0.125858
    7.500000    1.536046    0.982701    1.404758    0.087764   -0.057869   -0.109881
    7.600000    1.585400    1.254172    1.462085    0.086132   -0.138077   -0.116605
    7.700000    1.341233    1.160095    1.171855    0.096187   -0.005795   -0.034517
    7.800000    1.359619    1.203298    1.339152    0.040813   -0.058286   -0.181742
    7.900000    1.492984    1.253477    1.475054   -0.080916   -0.007792   -0.057735
    8.000000    1.424118    1.064080    1.423660   -0.059195    0.065306   -0.044772
    8.100000    1.469528    1.262375    1.569366   -0.066434   -0.100995   -0.029073
    8.200000    1.474260    1.112651    1.224999    0.009002   -0.027961    0.070759
    8.300000    1.377138    1.147968    1.356455   -0.028806   -0.047571    0.017101
    8.400000    1.162411    1.056767    1.328816   -0.026649    0.118068    0.015703
    8.500000    1.372608    1.157187    1.380629    0.006851    0.049709   -0.034300
    8.600000    1.417931    1.052014    1.243103   -0.033116   -0.004093    0.020568
    8.700000    1.473009    1.183326    1.347526    0.012766   -0.032685    0.042234
    8.800000    1.730868    1.395120    1.452207   -0.104623    0.039056    0.014071
    8.900000    1.512448    1.324762    1.323980   -0.068844   -0.002417    0.004395
    9.000000    1.434134    1.218202    1.271330   -0.028694   -0.045511   -0.050081
    9.100000    1.577475    1.617851    1.476001   -0.102671    0.018958   -0.021902
    9.200000    1.482085    1.323813    1.341271    0.051731    0.051188   -0.011845
    9.300000    1.417489    1.294354    1.376016   -0.032517    0.077401   -0.060623
    9.400000    1.674523    1.307264    1.374654   -0.119864    0.131728   -0.135579
    9.500000    1.558643    1.536571    1.438206   -0.078603    0.119137   -0.076935
    9.600000    1.719291    1.299127    1.486702   -0.015600    0.034330    0.060176
    9.700000    1.527318    1.197724    1.368139    0.004215    0.010882    0.003232
    9.800000    1.493339    1.383712    1.446120   -0.071382    0.006578   -0.035410
    9.900000    1.572764    1.406048    1.580181   -0.049911   -0.131227    0.024447
   10.000000    1.734326    1.513806    1.765495   -0.141775   -0.045130   -0.024526
   10.100000    1.698860    1.597706    1.686460   -0.203792   -0.004087   -0.041923
   10.200000    1.467916    1.443518    1.623797   -0.113574    0.018966   -0.099645
   10.300000    1.780211    1.611753    1.598501    0.022494    0.114952   -0.080081
   10.400000    1.621462    1.395998    1.598925   -0.009653    0.026036    0.023868
   10.500000    1.485899    1.441525    1.480629   -0.039098   -0.011155   -0.024091
   10.600000    1.620865    1.451374    1.602477   -0.061809    0.058614    0.045663
   10.700000    1.771515    1.450406    1.733957   -0.012755   -0.036462    0.022007
   10.800000    1.663236    1.640489    1.748999    0.009458   -0.015456    0.047022
   10.900000    1.345958    1.427997    1.497394    0.015330    0.015705    0.038938
   11.000000    1.472407    1.476807    1.575698   -0.016599    0.070423    0.036011
   11.100000    1.353486    1.448090    1.530871   -0.011825    0.051368    0.006584
   11.200000    1.394692    1.432486    1.494371    0.013626    0.062141   -0.011944
   11.300000    1.479556    1.426550    1.623683   -0.018718    0.064785    0.032195
   11.400000    1.528433    1.419399    1.595159   -0.060695    0.019847    0.048850
   11.500000    1.230229    1.462557    1.425210   -0.116943   -0.039834    0.025045
   11.600000    1.284370    1.397316    1.622164   -0.059062   -0.012742    0.072811
   11.700000    1.470204    1.508583    1.803286   -0.077993   -0.101985   -0.010821
   11.800000    1.252870    1.336398    1.645886   -0.003664   -0.007973    0.024888
   11.900000    1.455393    1.594256    1.616183   -0.052958   -0.099869    0.012929
   12.000000    1.560237    1.523994    1.734004   -0.116457   -0.061413    0.080480
   12.100000    1.445767    1.492449    1.639208   -0.085350   -0.048340   -0.038718
   12.500000    1.550616    1.473363    1.681690   -0.019286   -0.080807   -0.004078
   13.000000    1.463844    1.499669    1.673306   -0.082359   -0.050930    0.012666
   13.500000    1.701976    1.872659    1.760779   -0.135950   -0.064176   -0.055306
   14.000000    2.370062    2.356818    3.578075   -0.121761    0.381836    0.057430
   14.500000    2.094760    2.161103    2.176170    0.236208   -0.174059    0.017072
   15.000000    2.209484    2.358437    2.573510    0.201690   -0.085263   -0.151542
   15.500000    2.035449    2.104329    2.131603    0.103795   -0.127912   -0.018392
   16.000000    2.567054    2.174025    2.648558    0.161378    0.004398   -0.123091
   16.500000    2.377874    2.155091    2.252473    0.048122   -0.165755    0.125297
   17.000000    2.086438    2.137486    1.968624   -0.023509   -0.114956    0.041415
   17.500000    1.947480    1.796086    1.821108   -0.039991   -0.183188    0.103867
   18.000000    1.633943    1.734703    1.586350    0.048941   -0.163207    0.099704
   18.500000    1.454788    1.432479    1.390796    0.046465   -0.121576    0.104241
   19.000000    1.265697    1.284091    1.193000    0.030056   -0.098618    0.035582
   19.500000    1.069694    1.081938    1.064854    0.048784   -0.097512   -0.013934
   20.000000    1.106507    1.175185    1.127926    0.002032   -0.072737    0.025520
   20.500000    0.947285    1.054636    1.040354    0.037996   -0.026118   -0.026847
   21.000000    1.035046    1.109194    1.023132   -0.016899   -0.040609   -0.050044
   21.500000    0.993461    1.043972    0.949971    0.009201   -0.049588    0.013626
   22.000000    0.969891    0.971096    0.906997    0.034306    0.028316   -0.013938
   22.500000    1.118591    0.981227    0.938963    0.061434   -0.051381   -0.108648
   23.000000    0.901384    0.952964    0.784701   -0.012858    0.003653   -0.020602
   23.500000    0.765131    0.816715    0.798978    0.011213    0.014962    0.002433
```

Every transition under 30 eV was moved up by the 1.028 eV that brings the gap to HSE06's, with its dipole kept, and ε₁ was found again. That takes the mean static permittivity from 3.06 to 2.84, with principal values from 2.64 to 3.02.

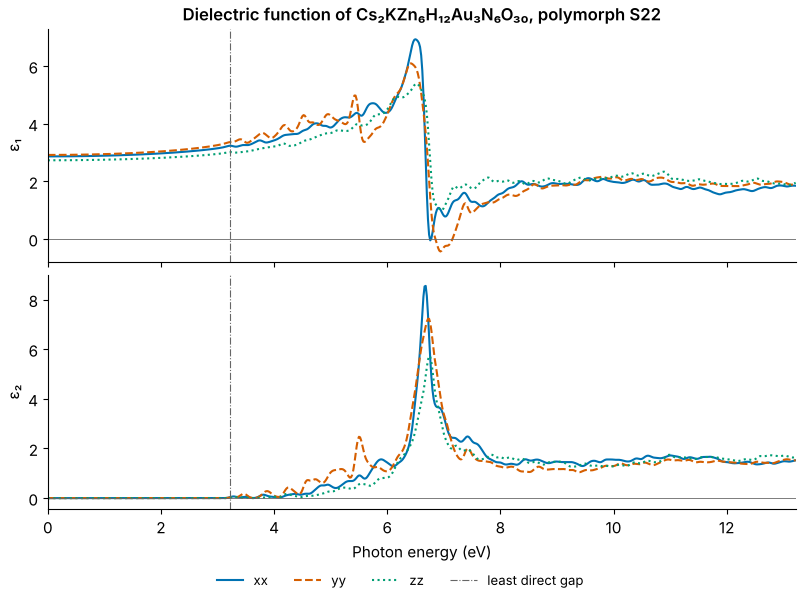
The real (top) and imaginary (bottom) diagonal parts of the dielectric tensor from independent transitions in r²SCAN+rVV10, moved up by 1.03 eV to HSE06's gap, smoothed by 0.05 eV.

The table gives the tensor that results, in the axes above, each value as a mean over 0.02 eV. The complex index is n + ik = √ε, the absorption coefficient is α = 4πk/λ, and the reflectance face on is |(√ε − 1)/(√ε + 1)|². In the table n, k and α are those of the mean of the tensor's diagonal, and R is the mean over its three principal polarisations.

| Energy (eV) | ε₁ xx | ε₁ yy | ε₁ zz | ε₁ xy | ε₁ xz | ε₁ yz | ε₂ xx | ε₂ yy | ε₂ zz | ε₂ xy | ε₂ xz | ε₂ yz | n | k | α (1/µm) | R (%) |
| --- | --- | --- | --- | --- | --- | --- | --- | --- | --- | --- | --- | --- | --- | --- | --- | --- |
| 0.0 | 2.86 | 2.92 | 2.73 | 0.05 | 0.00 | -0.15 | 0.00 | 0.00 | 0.00 | 0.00 | 0.00 | 0.00 | 1.684 | 0.000 | 0.00 | 6.5 |
| 0.5 | 2.87 | 2.92 | 2.73 | 0.05 | 0.00 | -0.15 | 0.00 | 0.00 | 0.00 | 0.00 | 0.00 | 0.00 | 1.686 | 0.000 | 0.00 | 6.5 |
| 1.0 | 2.89 | 2.94 | 2.75 | 0.05 | 0.00 | -0.16 | 0.00 | 0.00 | 0.00 | 0.00 | 0.00 | 0.00 | 1.691 | 0.000 | 0.00 | 6.6 |
| 1.5 | 2.92 | 2.98 | 2.78 | 0.06 | 0.00 | -0.16 | 0.00 | 0.00 | 0.00 | 0.00 | 0.00 | 0.00 | 1.701 | 0.000 | 0.00 | 6.7 |
| 2.0 | 2.97 | 3.04 | 2.81 | 0.06 | -0.01 | -0.17 | 0.00 | 0.00 | 0.00 | 0.00 | 0.00 | 0.00 | 1.715 | 0.000 | 0.00 | 6.9 |
| 2.3 | 3.01 | 3.08 | 2.84 | 0.06 | -0.01 | -0.17 | 0.00 | 0.00 | 0.00 | 0.00 | 0.00 | 0.00 | 1.726 | 0.000 | 0.00 | 7.1 |
| 2.4 | 3.02 | 3.10 | 2.86 | 0.06 | -0.01 | -0.18 | 0.00 | 0.00 | 0.00 | 0.00 | 0.00 | 0.00 | 1.730 | 0.000 | 0.00 | 7.1 |
| 2.5 | 3.04 | 3.12 | 2.87 | 0.07 | -0.01 | -0.18 | 0.00 | 0.00 | 0.00 | 0.00 | 0.00 | 0.00 | 1.735 | 0.000 | 0.00 | 7.2 |
| 2.6 | 3.06 | 3.14 | 2.88 | 0.07 | -0.01 | -0.18 | 0.00 | 0.00 | 0.00 | 0.00 | 0.00 | 0.00 | 1.740 | 0.000 | 0.00 | 7.3 |
| 2.7 | 3.08 | 3.17 | 2.90 | 0.07 | -0.01 | -0.19 | 0.00 | 0.00 | 0.00 | 0.00 | 0.00 | 0.00 | 1.745 | 0.000 | 0.00 | 7.4 |
| 2.8 | 3.10 | 3.19 | 2.91 | 0.07 | -0.01 | -0.19 | 0.00 | 0.00 | 0.00 | 0.00 | 0.00 | 0.00 | 1.751 | 0.000 | 0.00 | 7.4 |
| 2.9 | 3.12 | 3.22 | 2.93 | 0.07 | -0.01 | -0.19 | 0.00 | 0.00 | 0.00 | 0.00 | 0.00 | 0.00 | 1.758 | 0.000 | 0.00 | 7.5 |
| 3.0 | 3.15 | 3.25 | 2.95 | 0.08 | -0.01 | -0.20 | 0.00 | 0.00 | 0.00 | 0.00 | 0.00 | 0.00 | 1.765 | 0.000 | 0.00 | 7.7 |
| 3.1 | 3.18 | 3.30 | 2.97 | 0.09 | -0.01 | -0.20 | 0.00 | 0.00 | 0.00 | 0.00 | 0.00 | 0.00 | 1.775 | 0.000 | 0.00 | 7.8 |
| 3.2 | 3.24 | 3.36 | 3.02 | 0.11 | -0.02 | -0.22 | 0.00 | 0.00 | 0.00 | 0.00 | 0.00 | 0.00 | 1.791 | 0.000 | 0.00 | 8.0 |
| 3.3 | 3.17 | 3.35 | 3.00 | 0.06 | 0.01 | -0.20 | 0.10 | 0.05 | 0.06 | 0.05 | -0.05 | -0.03 | 1.782 | 0.020 | 0.66 | 7.9 |
| 3.4 | 3.25 | 3.55 | 3.01 | 0.10 | 0.02 | -0.20 | 0.00 | 0.02 | 0.00 | 0.00 | 0.00 | 0.00 | 1.807 | 0.003 | 0.10 | 8.3 |
| 3.5 | 3.25 | 3.26 | 3.03 | 0.05 | 0.02 | -0.21 | 0.10 | 0.20 | 0.03 | 0.08 | 0.02 | 0.01 | 1.783 | 0.031 | 1.11 | 7.9 |
| 3.6 | 3.29 | 3.42 | 3.06 | 0.06 | 0.00 | -0.23 | 0.00 | 0.00 | 0.00 | 0.00 | 0.00 | 0.00 | 1.806 | 0.000 | 0.00 | 8.2 |
| 3.7 | 3.39 | 3.56 | 3.11 | 0.08 | 0.02 | -0.24 | 0.00 | 0.00 | 0.00 | 0.00 | 0.00 | 0.00 | 1.831 | 0.000 | 0.00 | 8.6 |
| 3.8 | 3.38 | 3.77 | 3.15 | 0.13 | 0.00 | -0.25 | 0.24 | 0.14 | 0.03 | -0.01 | 0.06 | 0.02 | 1.854 | 0.037 | 1.41 | 8.9 |
| 3.9 | 3.38 | 3.57 | 3.19 | 0.11 | -0.03 | -0.29 | 0.06 | 0.38 | 0.04 | 0.08 | 0.00 | -0.05 | 1.839 | 0.044 | 1.73 | 8.7 |
| 4.0 | 3.42 | 3.55 | 3.21 | 0.06 | 0.00 | -0.26 | 0.05 | 0.07 | 0.07 | 0.02 | -0.01 | -0.04 | 1.842 | 0.018 | 0.72 | 8.8 |
| 4.1 | 3.50 | 3.73 | 3.23 | 0.08 | 0.01 | -0.27 | 0.01 | 0.02 | 0.02 | 0.00 | 0.00 | -0.01 | 1.867 | 0.004 | 0.18 | 9.1 |
| 4.2 | 3.64 | 4.12 | 3.38 | 0.13 | 0.03 | -0.36 | 0.19 | 0.46 | 0.43 | 0.00 | 0.17 | -0.23 | 1.929 | 0.093 | 3.94 | 10.1 |
| 4.3 | 3.63 | 3.67 | 3.24 | 0.09 | -0.05 | -0.23 | 0.17 | 0.37 | 0.13 | 0.06 | 0.08 | -0.06 | 1.875 | 0.060 | 2.62 | 9.3 |
| 4.4 | 3.64 | 3.76 | 3.25 | 0.03 | -0.09 | -0.24 | 0.26 | 0.24 | 0.07 | 0.16 | -0.01 | -0.05 | 1.884 | 0.050 | 2.23 | 9.4 |
| 4.5 | 3.86 | 4.43 | 3.40 | -0.01 | -0.05 | -0.33 | 0.07 | 0.05 | 0.01 | 0.00 | -0.01 | 0.00 | 1.974 | 0.011 | 0.49 | 10.7 |
| 4.6 | 3.80 | 3.91 | 3.43 | 0.12 | -0.08 | -0.27 | 0.16 | 0.66 | 0.11 | -0.06 | -0.07 | -0.11 | 1.929 | 0.080 | 3.72 | 10.1 |
| 4.7 | 4.11 | 4.27 | 3.53 | 0.25 | -0.05 | -0.30 | 0.22 | 0.73 | 0.08 | -0.02 | -0.06 | -0.12 | 1.994 | 0.087 | 4.14 | 11.1 |
| 4.8 | 4.22 | 3.99 | 3.60 | 0.30 | -0.03 | -0.31 | 0.47 | 0.61 | 0.13 | 0.15 | -0.12 | -0.11 | 1.987 | 0.102 | 4.96 | 11.0 |
| 4.9 | 4.02 | 4.31 | 3.64 | 0.08 | 0.06 | -0.38 | 0.29 | 0.49 | 0.12 | 0.09 | -0.05 | -0.10 | 1.999 | 0.075 | 3.75 | 11.1 |
| 5.0 | 3.80 | 4.22 | 3.58 | -0.05 | 0.00 | -0.27 | 0.36 | 1.09 | 0.23 | 0.11 | -0.03 | -0.16 | 1.971 | 0.141 | 7.15 | 10.9 |
| 5.1 | 4.02 | 4.09 | 3.77 | 0.17 | 0.08 | -0.34 | 0.31 | 1.07 | 0.30 | 0.01 | 0.02 | -0.13 | 1.995 | 0.140 | 7.25 | 11.3 |
| 5.2 | 4.19 | 4.04 | 3.73 | 0.19 | 0.06 | -0.30 | 0.54 | 1.23 | 0.45 | 0.17 | 0.04 | -0.21 | 2.005 | 0.184 | 9.70 | 11.6 |
| 5.3 | 4.17 | 3.84 | 3.69 | -0.03 | 0.01 | -0.28 | 0.71 | 0.98 | 0.44 | 0.22 | 0.06 | -0.16 | 1.984 | 0.178 | 9.57 | 11.2 |
| 5.4 | 4.25 | 5.00 | 3.82 | 0.01 | -0.13 | -0.40 | 0.66 | 0.55 | 0.28 | 0.05 | 0.05 | -0.04 | 2.091 | 0.118 | 6.47 | 12.5 |
| 5.5 | 4.42 | 4.19 | 4.00 | 0.21 | 0.02 | -0.22 | 1.30 | 3.36 | 0.72 | 0.09 | -0.23 | -0.46 | 2.094 | 0.428 | 23.87 | 14.6 |
| 5.6 | 4.34 | 3.34 | 3.93 | 0.09 | 0.08 | -0.18 | 0.68 | 1.61 | 0.56 | 0.09 | -0.01 | -0.19 | 1.982 | 0.239 | 13.58 | 11.6 |
| 5.7 | 4.84 | 3.60 | 4.03 | 0.07 | 0.03 | -0.20 | 1.17 | 1.43 | 0.45 | 0.08 | 0.00 | -0.03 | 2.054 | 0.247 | 14.30 | 12.6 |
| 5.8 | 4.81 | 3.99 | 4.36 | -0.05 | -0.02 | -0.24 | 1.59 | 1.36 | 0.80 | 0.15 | -0.18 | -0.18 | 2.115 | 0.295 | 17.32 | 13.6 |
| 5.9 | 4.42 | 3.89 | 4.29 | -0.02 | -0.02 | -0.31 | 1.76 | 1.17 | 0.87 | -0.20 | -0.21 | 0.20 | 2.072 | 0.306 | 18.28 | 13.1 |
| 6.0 | 4.41 | 4.29 | 4.46 | 0.24 | 0.23 | -0.67 | 1.38 | 1.13 | 0.86 | 0.05 | -0.06 | -0.08 | 2.111 | 0.266 | 16.15 | 13.3 |
| 6.1 | 4.62 | 4.90 | 4.97 | 0.08 | 0.13 | -0.71 | 1.20 | 1.32 | 1.05 | 0.10 | 0.09 | -0.08 | 2.214 | 0.268 | 16.59 | 14.8 |
| 6.2 | 5.06 | 5.08 | 5.08 | 0.13 | -0.08 | -0.72 | 1.60 | 2.00 | 1.65 | -0.09 | 0.26 | -0.23 | 2.285 | 0.383 | 24.06 | 16.4 |
| 6.3 | 5.60 | 5.65 | 5.01 | 0.33 | 0.12 | -0.88 | 1.70 | 2.11 | 1.82 | -0.38 | -0.07 | -0.36 | 2.362 | 0.397 | 25.34 | 17.5 |
| 6.4 | 6.28 | 6.61 | 5.09 | 0.65 | 0.16 | -1.21 | 2.20 | 3.38 | 2.27 | 0.31 | -0.13 | -0.63 | 2.504 | 0.522 | 33.89 | 19.9 |
| 6.5 | 7.30 | 6.30 | 5.60 | 0.31 | 0.45 | -0.78 | 4.83 | 4.14 | 2.97 | 0.74 | -0.22 | -0.97 | 2.639 | 0.754 | 49.66 | 23.3 |
| 6.6 | 6.67 | 5.03 | 4.92 | 0.46 | -0.03 | -1.15 | 6.39 | 6.71 | 4.16 | 0.31 | 1.09 | -1.66 | 2.601 | 1.106 | 74.00 | 26.1 |
| 6.7 | -0.81 | 3.41 | 4.92 | 0.13 | -1.07 | -0.99 | 9.74 | 7.06 | 5.73 | 1.12 | 0.95 | -0.35 | 2.283 | 1.644 | 111.67 | 33.2 |
| 6.8 | 0.27 | -0.79 | 0.23 | -1.01 | 0.39 | 1.48 | 3.73 | 5.68 | 4.97 | 0.64 | -0.02 | -1.73 | 1.532 | 1.564 | 107.77 | 29.3 |
| 6.9 | 1.32 | -0.61 | 1.40 | -0.48 | -0.13 | 1.33 | 3.72 | 4.92 | 3.80 | -0.12 | 0.18 | -1.10 | 1.567 | 1.323 | 92.53 | 25.4 |
| 7.0 | 0.72 | -0.07 | 1.09 | 0.09 | -0.20 | 0.83 | 3.27 | 3.24 | 2.34 | 0.05 | 0.07 | -0.63 | 1.339 | 1.102 | 78.17 | 20.5 |
| 7.1 | 1.03 | -0.33 | 1.31 | -0.20 | -0.23 | 0.79 | 2.38 | 2.42 | 1.88 | 0.26 | -0.03 | -0.38 | 1.225 | 0.909 | 65.43 | 17.4 |
| 7.2 | 1.38 | 0.17 | 2.04 | -0.40 | -0.25 | 0.63 | 2.52 | 1.70 | 2.31 | 0.09 | -0.01 | -0.12 | 1.357 | 0.801 | 58.48 | 15.2 |
| 7.3 | 1.54 | 0.73 | 1.81 | -0.07 | -0.13 | 0.41 | 2.18 | 1.50 | 1.92 | 0.01 | 0.09 | -0.22 | 1.354 | 0.688 | 50.94 | 10.8 |
| 7.4 | 1.76 | 1.53 | 2.02 | -0.01 | -0.25 | 0.46 | 2.66 | 2.37 | 2.03 | 0.10 | 0.02 | -0.29 | 1.535 | 0.766 | 57.47 | 12.9 |
| 7.5 | 1.21 | 0.88 | 1.76 | -0.02 | -0.23 | 0.33 | 2.21 | 1.62 | 1.92 | -0.03 | -0.08 | -0.25 | 1.340 | 0.715 | 54.34 | 10.9 |
| 7.6 | 1.15 | 1.00 | 1.84 | -0.03 | -0.29 | 0.39 | 2.31 | 1.53 | 1.56 | 0.15 | -0.24 | -0.30 | 1.336 | 0.673 | 51.84 | 10.3 |
| 7.7 | 1.06 | 1.12 | 2.00 | -0.12 | -0.08 | 0.49 | 1.92 | 1.60 | 1.66 | 0.09 | -0.28 | -0.24 | 1.344 | 0.642 | 50.12 | 9.9 |
| 7.8 | 1.33 | 1.32 | 2.31 | 0.02 | 0.00 | 0.39 | 1.52 | 1.43 | 1.69 | 0.08 | -0.36 | -0.15 | 1.399 | 0.553 | 43.70 | 8.1 |
| 7.9 | 1.42 | 1.27 | 1.92 | -0.04 | 0.13 | 0.38 | 1.45 | 1.31 | 1.62 | 0.10 | -0.09 | 0.03 | 1.352 | 0.539 | 43.19 | 7.4 |
| 8.0 | 1.57 | 1.46 | 2.05 | -0.03 | 0.10 | 0.26 | 1.60 | 1.34 | 1.82 | 0.20 | -0.10 | -0.14 | 1.418 | 0.559 | 45.36 | 8.0 |
| 8.1 | 1.72 | 1.59 | 2.15 | -0.16 | -0.02 | 0.40 | 1.36 | 1.18 | 1.53 | 0.20 | -0.11 | -0.03 | 1.430 | 0.474 | 38.92 | 6.9 |
| 8.2 | 1.79 | 1.58 | 1.91 | -0.11 | 0.17 | 0.29 | 1.47 | 1.36 | 1.68 | 0.03 | -0.07 | 0.14 | 1.428 | 0.527 | 43.76 | 7.6 |
| 8.3 | 1.89 | 1.46 | 2.04 | -0.05 | 0.09 | 0.13 | 1.32 | 1.15 | 1.52 | 0.09 | 0.05 | -0.03 | 1.420 | 0.467 | 39.28 | 6.5 |
| 8.4 | 2.10 | 1.70 | 1.95 | -0.04 | -0.08 | 0.15 | 1.57 | 1.05 | 1.65 | 0.25 | -0.04 | -0.05 | 1.468 | 0.486 | 41.37 | 7.2 |
| 8.5 | 1.87 | 1.69 | 1.93 | -0.23 | -0.04 | 0.16 | 1.44 | 1.02 | 1.29 | 0.15 | -0.08 | -0.10 | 1.422 | 0.438 | 37.75 | 6.2 |
| 8.6 | 1.96 | 1.97 | 2.01 | -0.18 | 0.03 | 0.17 | 1.63 | 1.23 | 1.51 | 0.11 | -0.11 | -0.14 | 1.490 | 0.489 | 42.67 | 7.6 |
| 8.7 | 1.77 | 1.73 | 1.85 | -0.17 | 0.05 | 0.23 | 1.65 | 1.39 | 1.44 | 0.06 | -0.04 | 0.04 | 1.434 | 0.520 | 45.89 | 7.5 |
| 8.8 | 1.81 | 1.85 | 2.09 | -0.24 | 0.03 | 0.20 | 1.48 | 1.14 | 1.41 | 0.06 | -0.16 | -0.10 | 1.459 | 0.460 | 41.03 | 6.9 |
| 8.9 | 1.98 | 1.90 | 2.03 | -0.19 | 0.11 | 0.19 | 1.47 | 1.17 | 1.52 | -0.08 | 0.01 | 0.04 | 1.479 | 0.469 | 42.26 | 7.1 |
| 9.0 | 1.93 | 1.86 | 2.09 | -0.15 | 0.08 | 0.22 | 1.55 | 1.22 | 1.55 | -0.04 | -0.02 | 0.03 | 1.483 | 0.485 | 44.28 | 7.3 |
| 9.1 | 1.94 | 1.91 | 2.02 | -0.18 | 0.09 | 0.04 | 1.42 | 1.16 | 1.44 | 0.01 | -0.06 | 0.02 | 1.472 | 0.455 | 41.96 | 6.8 |
| 9.2 | 1.91 | 1.86 | 1.88 | -0.08 | 0.12 | 0.10 | 1.39 | 1.07 | 1.25 | -0.04 | 0.05 | -0.01 | 1.438 | 0.430 | 40.08 | 6.2 |
| 9.3 | 1.83 | 1.85 | 2.06 | -0.15 | 0.00 | 0.12 | 1.43 | 1.19 | 1.28 | -0.02 | 0.02 | -0.03 | 1.453 | 0.447 | 42.12 | 6.6 |
| 9.4 | 1.80 | 2.00 | 2.14 | -0.11 | -0.04 | 0.21 | 1.35 | 1.01 | 1.28 | -0.04 | 0.03 | 0.03 | 1.467 | 0.413 | 39.38 | 6.3 |
| 9.5 | 2.10 | 2.07 | 2.03 | -0.05 | 0.08 | 0.12 | 1.36 | 1.19 | 1.50 | -0.06 | -0.04 | 0.01 | 1.506 | 0.448 | 43.13 | 7.1 |
| 9.6 | 2.08 | 2.04 | 2.05 | -0.07 | 0.08 | 0.08 | 1.61 | 1.12 | 1.35 | -0.03 | 0.01 | -0.02 | 1.503 | 0.452 | 43.97 | 7.1 |
| 9.7 | 1.98 | 2.12 | 2.12 | -0.08 | 0.08 | 0.13 | 1.57 | 1.22 | 1.39 | 0.01 | 0.03 | -0.03 | 1.512 | 0.461 | 45.33 | 7.3 |
| 9.8 | 2.18 | 2.20 | 2.16 | -0.14 | 0.04 | 0.14 | 1.35 | 1.18 | 1.18 | -0.04 | 0.02 | 0.03 | 1.531 | 0.404 | 40.16 | 6.8 |
| 9.9 | 1.99 | 2.08 | 2.13 | -0.12 | -0.09 | 0.05 | 1.50 | 1.26 | 1.28 | -0.02 | 0.05 | 0.02 | 1.506 | 0.448 | 44.97 | 7.1 |
| 10.0 | 1.91 | 2.09 | 2.19 | -0.11 | -0.02 | 0.06 | 1.58 | 1.29 | 1.30 | -0.05 | -0.05 | -0.04 | 1.508 | 0.460 | 46.65 | 7.3 |
| 10.1 | 1.94 | 2.20 | 2.21 | -0.05 | 0.01 | 0.13 | 1.55 | 1.44 | 1.38 | -0.13 | 0.00 | -0.05 | 1.531 | 0.475 | 48.67 | 7.7 |
| 10.2 | 1.95 | 2.03 | 2.22 | -0.01 | -0.03 | 0.13 | 1.48 | 1.30 | 1.27 | 0.00 | 0.04 | 0.05 | 1.506 | 0.448 | 46.36 | 7.1 |
| 10.3 | 2.03 | 2.10 | 2.32 | -0.12 | -0.08 | 0.11 | 1.49 | 1.32 | 1.34 | 0.02 | 0.01 | 0.09 | 1.534 | 0.452 | 47.14 | 7.4 |
| 10.4 | 2.06 | 2.00 | 2.17 | -0.09 | -0.01 | 0.07 | 1.70 | 1.41 | 1.53 | -0.10 | -0.13 | 0.14 | 1.527 | 0.505 | 53.26 | 8.0 |
| 10.5 | 2.08 | 2.16 | 2.30 | -0.07 | 0.04 | 0.01 | 1.51 | 1.36 | 1.39 | -0.05 | -0.07 | 0.12 | 1.546 | 0.459 | 48.81 | 7.6 |
| 10.6 | 1.95 | 1.95 | 2.20 | 0.01 | 0.14 | -0.04 | 1.78 | 1.37 | 1.54 | 0.00 | -0.03 | 0.06 | 1.516 | 0.515 | 55.33 | 8.1 |
| 10.7 | 1.84 | 1.99 | 2.14 | -0.05 | 0.04 | -0.02 | 1.56 | 1.23 | 1.37 | -0.05 | -0.03 | 0.04 | 1.487 | 0.467 | 50.64 | 7.2 |
| 10.8 | 1.80 | 2.07 | 2.21 | -0.05 | 0.05 | -0.04 | 1.58 | 1.42 | 1.45 | -0.07 | -0.01 | 0.07 | 1.507 | 0.492 | 53.88 | 7.7 |
| 10.9 | 1.88 | 2.05 | 2.36 | -0.05 | 0.04 | -0.03 | 1.64 | 1.54 | 1.59 | -0.10 | 0.03 | -0.08 | 1.537 | 0.517 | 57.08 | 8.3 |
| 11.0 | 1.87 | 1.96 | 2.13 | -0.08 | 0.00 | -0.04 | 1.77 | 1.59 | 1.83 | -0.12 | -0.05 | 0.01 | 1.520 | 0.569 | 63.39 | 8.9 |
| 11.1 | 1.81 | 2.03 | 2.14 | -0.05 | -0.01 | 0.02 | 1.65 | 1.55 | 1.60 | -0.11 | 0.00 | 0.06 | 1.508 | 0.531 | 59.74 | 8.2 |
| 11.2 | 1.66 | 1.91 | 2.07 | -0.02 | -0.01 | 0.05 | 1.62 | 1.56 | 1.66 | -0.07 | -0.05 | 0.00 | 1.476 | 0.547 | 62.06 | 8.2 |
| 11.3 | 1.90 | 1.96 | 1.99 | 0.08 | 0.08 | 0.02 | 1.67 | 1.57 | 1.70 | -0.03 | -0.06 | 0.12 | 1.501 | 0.549 | 62.85 | 8.4 |
| 11.4 | 1.72 | 1.78 | 2.02 | 0.04 | 0.09 | -0.01 | 1.69 | 1.53 | 1.66 | -0.06 | 0.01 | 0.01 | 1.465 | 0.554 | 64.07 | 8.2 |
| 11.5 | 1.76 | 1.94 | 2.05 | 0.02 | 0.00 | 0.00 | 1.59 | 1.53 | 1.56 | -0.03 | 0.06 | -0.01 | 1.482 | 0.527 | 61.41 | 7.9 |
| 11.6 | 1.67 | 1.87 | 1.95 | 0.00 | 0.10 | 0.01 | 1.66 | 1.42 | 1.60 | 0.00 | -0.02 | 0.08 | 1.456 | 0.537 | 63.08 | 7.9 |
| 11.7 | 1.71 | 1.90 | 2.00 | 0.01 | 0.03 | -0.08 | 1.67 | 1.43 | 1.71 | 0.03 | 0.06 | 0.06 | 1.472 | 0.545 | 64.68 | 8.2 |
| 11.8 | 1.65 | 2.00 | 2.04 | 0.01 | 0.06 | -0.01 | 1.56 | 1.51 | 1.66 | 0.02 | 0.00 | 0.01 | 1.477 | 0.534 | 63.82 | 8.0 |
| 11.9 | 1.50 | 1.84 | 1.90 | -0.03 | 0.04 | 0.01 | 1.48 | 1.45 | 1.54 | 0.04 | 0.01 | 0.00 | 1.422 | 0.524 | 63.15 | 7.4 |
| 12.0 | 1.62 | 1.83 | 1.88 | -0.05 | 0.06 | 0.04 | 1.45 | 1.42 | 1.53 | 0.03 | 0.03 | 0.05 | 1.429 | 0.513 | 62.41 | 7.3 |
| 12.1 | 1.63 | 1.84 | 1.92 | -0.01 | -0.02 | -0.03 | 1.39 | 1.44 | 1.54 | -0.02 | 0.04 | 0.02 | 1.433 | 0.508 | 62.24 | 7.2 |
| 12.2 | 1.69 | 1.82 | 1.97 | -0.02 | 0.02 | -0.07 | 1.43 | 1.40 | 1.46 | 0.02 | -0.03 | 0.09 | 1.440 | 0.496 | 61.29 | 7.1 |
| 12.3 | 1.76 | 1.90 | 2.08 | -0.08 | 0.08 | -0.05 | 1.44 | 1.36 | 1.53 | 0.02 | -0.01 | 0.02 | 1.469 | 0.492 | 61.31 | 7.3 |
| 12.4 | 1.71 | 1.93 | 1.99 | -0.10 | 0.06 | -0.11 | 1.48 | 1.33 | 1.50 | -0.02 | 0.02 | 0.04 | 1.455 | 0.493 | 62.01 | 7.2 |
| 12.5 | 1.64 | 1.95 | 2.02 | -0.08 | 0.02 | -0.07 | 1.36 | 1.49 | 1.51 | -0.09 | 0.07 | -0.02 | 1.455 | 0.500 | 63.33 | 7.3 |
| 12.6 | 1.72 | 1.83 | 1.95 | -0.02 | 0.04 | -0.05 | 1.36 | 1.42 | 1.76 | -0.04 | 0.03 | -0.02 | 1.452 | 0.522 | 66.61 | 7.6 |
| 12.7 | 1.81 | 1.95 | 2.06 | -0.03 | -0.05 | -0.12 | 1.41 | 1.39 | 1.64 | -0.06 | 0.04 | -0.04 | 1.480 | 0.500 | 64.40 | 7.5 |
| 12.8 | 1.69 | 1.92 | 1.91 | 0.00 | -0.05 | -0.04 | 1.37 | 1.37 | 1.70 | -0.04 | 0.00 | -0.01 | 1.449 | 0.510 | 66.20 | 7.4 |
| 12.9 | 1.87 | 2.08 | 1.89 | -0.03 | 0.02 | -0.10 | 1.43 | 1.53 | 1.73 | -0.06 | -0.05 | -0.05 | 1.491 | 0.525 | 68.68 | 8.0 |
| 13.0 | 1.88 | 2.00 | 1.93 | -0.05 | 0.04 | -0.06 | 1.52 | 1.60 | 1.78 | -0.06 | 0.02 | -0.02 | 1.495 | 0.546 | 71.99 | 8.3 |
| 13.1 | 1.80 | 1.84 | 1.82 | 0.03 | -0.02 | -0.06 | 1.43 | 1.57 | 1.66 | -0.09 | -0.03 | -0.02 | 1.450 | 0.535 | 71.02 | 7.8 |
| 13.2 | 1.86 | 1.90 | 1.97 | 0.06 | 0.02 | -0.09 | 1.51 | 1.48 | 1.61 | -0.06 | 0.02 | -0.07 | 1.477 | 0.519 | 69.44 | 7.8 |
| 13.5 | 1.85 | 1.91 | 1.88 | 0.07 | 0.01 | -0.05 | 1.55 | 1.45 | 1.69 | -0.02 | -0.05 | -0.06 | 1.470 | 0.531 | 72.68 | 7.9 |
| 14.0 | 1.76 | 2.06 | 1.93 | 0.00 | -0.04 | -0.01 | 1.47 | 1.51 | 1.69 | -0.05 | 0.04 | -0.06 | 1.481 | 0.526 | 74.67 | 7.9 |
| 14.5 | 2.14 | 2.17 | 2.05 | -0.11 | -0.06 | 0.03 | 1.74 | 2.00 | 1.86 | -0.05 | -0.05 | -0.10 | 1.572 | 0.593 | 87.14 | 9.7 |
| 15.0 | 2.10 | 2.19 | 2.45 | 0.12 | 0.07 | 0.21 | 2.36 | 2.49 | 3.11 | -0.21 | -0.08 | 0.31 | 1.691 | 0.784 | 119.17 | 13.8 |
| 15.5 | 1.14 | 0.93 | 1.23 | 0.37 | 0.02 | -0.37 | 2.04 | 2.29 | 2.28 | 0.22 | 0.07 | -0.16 | 1.335 | 0.826 | 129.75 | 13.4 |
| 16.0 | 1.46 | 1.03 | 1.31 | 0.17 | -0.05 | -0.12 | 2.11 | 2.35 | 2.37 | 0.19 | -0.10 | -0.01 | 1.392 | 0.817 | 132.51 | 12.9 |
| 16.5 | 1.14 | 1.05 | 0.90 | 0.07 | 0.06 | 0.03 | 2.30 | 2.33 | 2.28 | 0.17 | 0.02 | -0.19 | 1.333 | 0.865 | 144.60 | 13.9 |
| 17.0 | 0.92 | 0.57 | 0.67 | -0.07 | 0.08 | 0.06 | 2.37 | 2.36 | 2.52 | 0.14 | -0.07 | -0.08 | 1.273 | 0.949 | 163.47 | 16.1 |
| 17.5 | 0.61 | 0.50 | 0.21 | -0.14 | 0.17 | -0.07 | 2.24 | 2.09 | 2.17 | 0.06 | 0.08 | -0.18 | 1.151 | 0.940 | 166.69 | 16.6 |
| 18.0 | 0.34 | 0.50 | 0.31 | -0.06 | 0.02 | 0.08 | 2.00 | 2.04 | 1.88 | 0.01 | 0.11 | -0.22 | 1.094 | 0.902 | 164.52 | 15.8 |
| 18.5 | 0.35 | 0.30 | 0.30 | -0.01 | 0.08 | 0.02 | 1.94 | 1.70 | 1.75 | 0.01 | 0.08 | -0.19 | 1.035 | 0.868 | 162.79 | 15.4 |
| 19.0 | -0.05 | 0.20 | 0.08 | 0.02 | 0.00 | -0.01 | 1.80 | 1.81 | 1.69 | 0.07 | 0.11 | -0.14 | 0.960 | 0.919 | 177.04 | 18.1 |
| 19.5 | 0.03 | 0.06 | -0.06 | 0.01 | -0.03 | 0.13 | 1.40 | 1.45 | 1.43 | 0.04 | 0.12 | -0.10 | 0.847 | 0.843 | 166.55 | 17.8 |
| 20.0 | 0.06 | 0.02 | 0.00 | 0.02 | -0.09 | 0.12 | 1.19 | 1.21 | 1.18 | 0.04 | 0.03 | -0.10 | 0.781 | 0.764 | 154.87 | 16.8 |
| 20.5 | 0.12 | 0.21 | 0.17 | -0.03 | -0.04 | 0.08 | 1.10 | 1.09 | 1.10 | 0.06 | 0.00 | -0.07 | 0.799 | 0.687 | 142.78 | 13.8 |
| 21.0 | 0.25 | 0.30 | 0.25 | -0.03 | -0.04 | 0.08 | 1.04 | 1.09 | 0.99 | 0.01 | 0.01 | -0.06 | 0.819 | 0.636 | 135.30 | 11.8 |
| 21.5 | 0.19 | 0.26 | 0.22 | -0.03 | -0.08 | 0.11 | 0.98 | 1.06 | 1.03 | 0.00 | -0.01 | -0.03 | 0.798 | 0.642 | 139.82 | 12.6 |
| 22.0 | 0.34 | 0.37 | 0.28 | -0.05 | -0.06 | 0.02 | 0.96 | 1.03 | 0.97 | 0.01 | -0.02 | -0.04 | 0.828 | 0.597 | 133.09 | 10.5 |
| 22.5 | 0.34 | 0.28 | 0.30 | -0.03 | 0.00 | 0.07 | 1.03 | 1.08 | 0.97 | 0.05 | -0.01 | -0.08 | 0.830 | 0.617 | 140.65 | 11.0 |
| 23.0 | 0.22 | 0.21 | 0.22 | -0.04 | -0.07 | 0.07 | 1.03 | 1.07 | 1.01 | 0.07 | -0.02 | 0.02 | 0.798 | 0.650 | 151.52 | 12.8 |
| 23.5 | 0.21 | 0.18 | 0.14 | 0.00 | -0.05 | 0.08 | 1.11 | 0.96 | 0.94 | 0.02 | -0.02 | -0.09 | 0.773 | 0.649 | 154.56 | 13.3 |
| 24.0 | 0.12 | 0.17 | 0.08 | -0.06 | 0.02 | 0.11 | 0.87 | 0.96 | 0.83 | 0.00 | -0.01 | -0.01 | 0.713 | 0.622 | 151.21 | 14.3 |
| 24.5 | 0.12 | 0.09 | 0.14 | 0.00 | 0.01 | 0.09 | 0.77 | 0.83 | 0.80 | 0.01 | -0.03 | 0.01 | 0.681 | 0.586 | 145.52 | 14.1 |
| 25.0 | 0.15 | 0.07 | 0.06 | -0.03 | -0.01 | 0.08 | 0.73 | 0.72 | 0.67 | -0.01 | -0.01 | 0.01 | 0.635 | 0.557 | 141.24 | 15.1 |

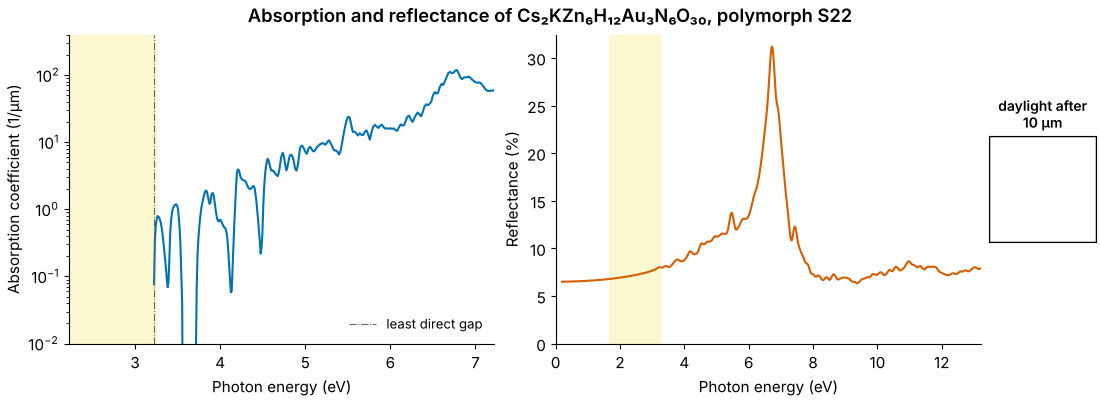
The absorption coefficient of the mean permittivity (left), and the reflectance face on as a mean over polarisations, smoothed by 0.05 eV (middle), moved up by 1.03 eV to HSE06's gap. Yellow marks the visible range. The square is the colour of daylight after 10 µm of the crystal, with no loss to reflection.

Daylight that has passed 10 µm of the crystal has the CIELAB coordinates L* 100, a* 0, b* 0, which is colourless. With no shift it has L* 79, a* 43, b* 19, which is red. Daylight and the eye are the CIE's standards, D65 and the observer of 1931. Excitons, which are left out, absorb below the gap, and so could colour it.

These are the most prominent peaks of the mean ε₂ between bands below 13 eV, after smoothing by 0.1 eV. The shares are those of the transitions within 0.25 eV of each, by the shells on which they start and end.

| Energy (eV) | ε₂ | Largest shares |
| --- | --- | --- |
| 6.70 | 5.96 | O p → O p 33% and O p → N p 26% |

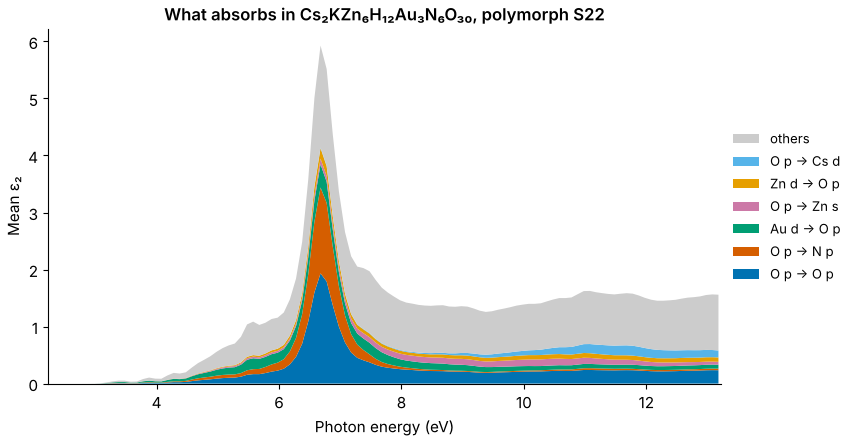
The mean ε₂, moved up by 1.03 eV to HSE06's gap, smoothed by 0.1 eV and split by the shells on which its transitions start and end. The shares are those at the coarser mesh's points, by the states' weights in the atoms' spheres.

#### Energy loss and films

A fast electron loses energy in proportion to −Im(1/ε), which peaks at a plasmon, where ε₁ passes through zero. A peak at which ε₁ stays far from zero comes from transitions between bands, and the main plasmon can lie above the range shown. Local fields, which are left out, move such peaks, and transitions above 30 eV count here only by their static part. The curve is highest near the end of its range, and isn't reliable there, since local fields can damp such a rise strongly and the calculated bands are running out.

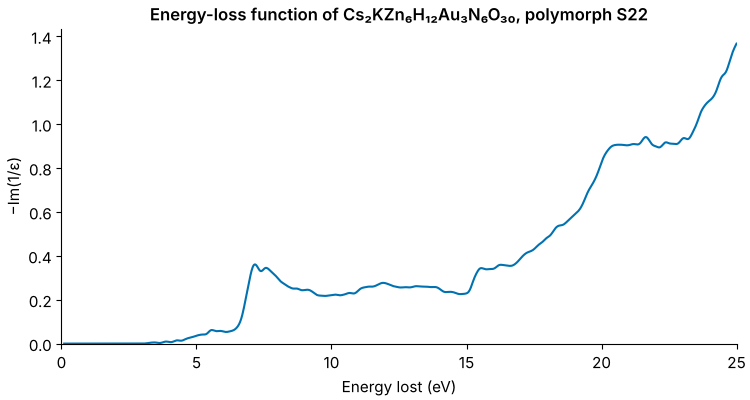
The loss function of the mean permittivity, as fast electrons would see it at small angles, moved up by 1.03 eV to HSE06's gap, smoothed by 0.1 eV.

| Peak (eV) | −Im(1/ε) | ε₁ there | ε₂ there |
| --- | --- | --- | --- |
| 7.16 | 0.36 | 1.16 | 2.13 |

A free-standing film of thickness d passes the share |(1 − r²) e^(iδ) / (1 − r² e^(2iδ))|² of the light, with r = (√ε − 1)/(√ε + 1) and δ = 2π √ε d/λ. The table gives it in %, for the mean permittivity.

| Wavelength (nm) | 50 nm | 200 nm | 1000 nm |
| --- | --- | --- | --- |
| 193 | 10.4 | 0.0 | 0.0 |
| 248 | 59.5 | 19.2 | 0.1 |
| 355 | 69.2 | 76.7 | 28.2 |
| 405 | 74.1 | 84.5 | 84.2 |
| 486 | 78.5 | 75.7 | 93.5 |
| 589 | 83.1 | 92.5 | 92.6 |
| 656 | 85.5 | 99.4 | 88.8 |
| 1064 | 93.5 | 79.9 | 91.7 |
| 1550 | 96.7 | 77.6 | 92.1 |
| 2500 | 98.7 | 85.6 | 80.9 |

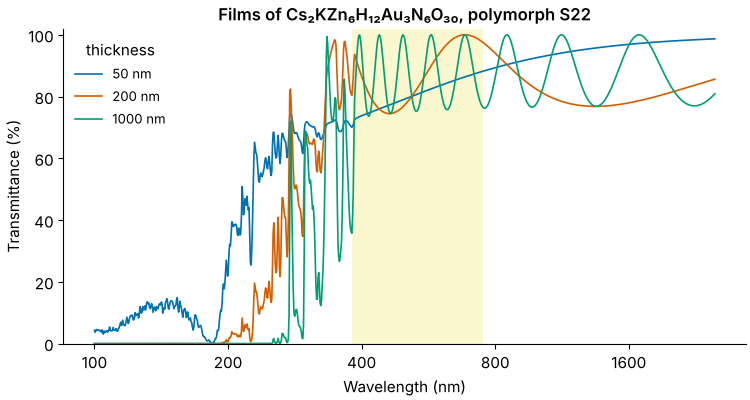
The transmittance of free-standing films of fine grains, with their interference fringes, moved up by 1.03 eV to HSE06's gap. Yellow marks the visible range.

#### Refractive index

Under the gap the principal indices are the roots of the tensor's eigenvalues, and the birefringence is the greatest less the least. The lattice's part, which lowers the index in the infrared, is left out.

| Wavelength (nm) | Least | Middle | Greatest | Mean | Birefringence |
| --- | --- | --- | --- | --- | --- |
| 405 | 1.692 | 1.772 | 1.844 | 1.770 | 0.152 |
| 486 | 1.667 | 1.741 | 1.801 | 1.737 | 0.134 |
| 589 | 1.652 | 1.722 | 1.778 | 1.718 | 0.125 |
| 656 | 1.647 | 1.715 | 1.769 | 1.710 | 0.122 |
| 1064 | 1.633 | 1.698 | 1.748 | 1.693 | 0.115 |
| 1550 | 1.629 | 1.693 | 1.742 | 1.688 | 0.113 |
| 2500 | 1.627 | 1.690 | 1.739 | 1.685 | 0.112 |
| 5000 | 1.626 | 1.689 | 1.737 | 1.684 | 0.112 |

The Abbe number is (n₅₈₉ − 1)/(n₄₈₆ − n₆₅₆) = 0.7175/0.02615 = 27. Infrared phonons and excitons, which are missing, would both lower it.

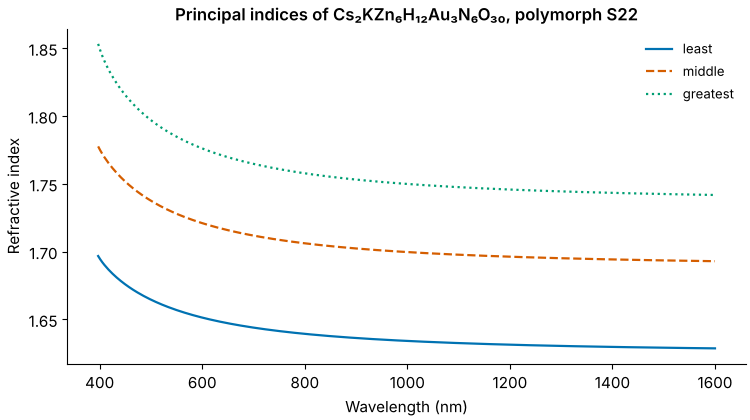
The three principal refractive indices where the crystal doesn't absorb by direct transitions, moved up by 1.03 eV to HSE06's gap. The lattice's part is left out.

Up to 2.42 eV the mean permittivity fits Sellmeier's form n² = 1.9313 + 0.9054 λ²/(λ² − 0.03939), with λ in µm, and misses by 5.2e-05 as a root mean square. From it come the group index, n − λ dn/dλ, and the dispersion of the group velocity, λ³/(2πc²) d²n/dλ². The lattice's part, which turns the dispersion negative in the infrared, is left out.

| Wavelength (nm) | Index | Group index | Dispersion (fs²/mm) |
| --- | --- | --- | --- |
| 589 | 1.718 | 1.794 | 275 |
| 656 | 1.711 | 1.770 | 230 |
| 1064 | 1.694 | 1.714 | 118 |
| 1550 | 1.689 | 1.698 | 76 |
| 2500 | 1.686 | 1.689 | 46 |

#### Excitons

The gap is indirect, so this is the exciton between the two band edges, and not the one that light makes directly. The band structure's run gave the edges' curvatures along x, y and z, as inverse masses in units of the free electron's: 0.152, 0.336, 0.016 for holes and 0.178, 0.026, 0.058 for electrons. Their means are 0.168 and 0.087, so the reduced mass is μ = 1/(0.168 + 0.087) = 3.916. With the electronic permittivity ε = 2.84, the hydrogen model binds an exciton by 13.606 eV × μ/ε² = 6622 meV, at a radius of 0.529 Å × ε/μ = 0.4 Å. That radius is under 8 Å, the least at which the model is trusted here, so the number only says that the exciton is tightly bound.

#### As a solar absorber

A film of thickness d with a mirror behind it absorbs the share 1 − exp(−2αd) of each energy in the standard spectrum AM1.5G (ASTM G173, 1000 W/m²), which gives its short-circuit current J. Its dark current is taken as the emission of a perfect absorber with its gap of 3.1967 eV, without spin–orbit coupling, at 300 K: J₀ = 2πq (kT)³ (x² + 2x + 2) exp(−x)/(h³c²) = 8.44e-48 mA/cm², with q the electron's charge and x the gap over kT. So a weak edge lowers the current, and isn't allowed to raise the open-circuit voltage, V = kT ln(J/J₀ + 1)/q. The efficiency is the greatest power on the diode's curve, J × V × the fill factor, over the sunlight's. All the sunlight above the gap would give 1.1 mA/cm² and 2.8%, which is Shockley and Queisser's limit. Defects, reflection and transport are left out.

| Thickness (nm) | J (mA/cm²) | Share of the light above the gap (%) | V (V) | Fill factor | Efficiency (%) |
| --- | --- | --- | --- | --- | --- |
| 50 | 0.05 | 5 | 2.725 | 0.947 | 0.1 |
| 100 | 0.10 | 9 | 2.742 | 0.947 | 0.2 |
| 200 | 0.18 | 17 | 2.757 | 0.947 | 0.5 |
| 500 | 0.35 | 33 | 2.775 | 0.948 | 0.9 |
| 1000 | 0.51 | 47 | 2.785 | 0.948 | 1.3 |
| 2000 | 0.64 | 60 | 2.791 | 0.948 | 1.7 |
| 5000 | 0.74 | 70 | 2.794 | 0.948 | 2.0 |

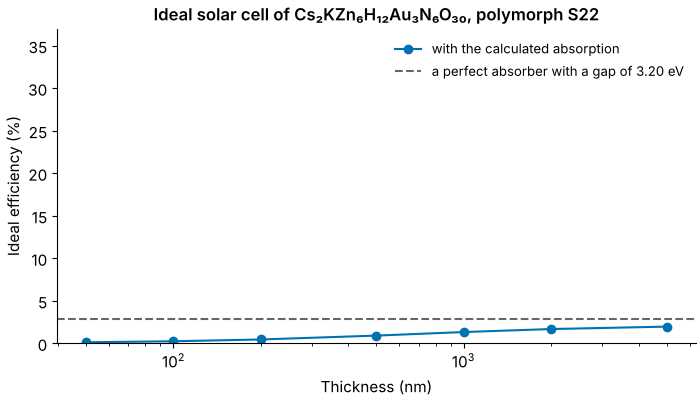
An ideal solar cell's efficiency against the film's thickness, with two passes of the light and a perfect absorber's dark current.

#### Error bars

Each value was found again from the coarser mesh's spectrum, and with the gap raised by its own error bar. Its error bar is the root of the sum of the two changes' squares. That covers the sampling of the Brillouin zone alone, and not along a₃, where both meshes have the same count. The last column has each value with r²SCAN+rVV10's own gap, and so shows how much it hangs on the functional. Neither covers excitons, local fields or the lattice's motion.

|  | Finer mesh | Coarser mesh | Gap raised by its error bar | ± | With no shift |
| --- | --- | --- | --- | --- | --- |
| Mean electronic permittivity after the shift | 2.837 | 2.842 | 2.836 | 0.005 | 3.059 |
| Least principal permittivity | 2.642 | 2.646 | 2.641 | 0.005 | 2.825 |
| Greatest principal permittivity | 3.016 | 3.022 | 3.016 | 0.006 | 3.276 |
| Mean index at 589 nm | 1.7175 | 1.7193 | 1.7174 | 0.0017 | – |
| Birefringence at 589 nm without local fields | 0.1253 | 0.1257 | 0.1253 | 0.0004 | – |
| Abbe number | 27.4 | 27.3 | 27.5 | 0.2 | – |
| Energy at which absorption first reaches 1 per µm (eV) | 3.441 | 3.439 | 3.442 | 0.002 | 2.770 |
| Absorption 0.5 eV above the least direct gap (1/µm) | 0.05 | 0.10 | 0.07 | 0.06 | 0.01 |
| Absorption 1 eV above the least direct gap (1/µm) | 3.74 | 3.70 | 3.84 | 0.11 | 2.63 |
| Ideal solar efficiency of a 500 nm film (%) | 0.92 | 0.93 | 0.91 | 0.02 | 6.25 |
| Ideal solar efficiency of a 2 µm film (%) | 1.69 | 1.72 | 1.68 | 0.03 | 11.36 |
| Solar limit of a perfect absorber with the same gap (%) | 2.84 | 2.84 | 2.82 | 0.01 | 19.23 |
| Reflectance at 589 nm (%) | 6.98 | 7.00 | 6.97 | 0.02 | 8.34 |

The error bar of HSE06's gaps is the 0.0023 eV between its two meshes, and covers the mesh alone.

#### Limits

The shift rests on HSE06. Another hybrid can give another gap, which the error bars don't cover.

The exciton's radius is too small for the hydrogen model, so its binding is only a rough size.

Local fields differ between the axes, so they can change the birefringence by far more than its error bar here. A self-consistent response to a field includes them, and this spectrum doesn't.



Further known sources of error: the limited number of empty bands.

## Carrier masses of Cs2KZn6H12Au3N6O30 (S22)

The bands are VASP's, in r²SCAN, with a Hubbard U where the polymorph has one.

The values are those of state S22, which stands for the polymorph.

### The bands

The cell, in Å, is the one relaxed in r²SCAN+rVV10, with 60 atoms. Tensors below are in its Cartesian frame, directions in square brackets are the nearest short multiples of its vectors, within 8°, and k-points are fractions of its reciprocal vectors.

```
    8.3824    -0.0917    -0.0544
   -3.7977     7.7354    -0.0304
   -1.4961    -2.0024    11.5629
```

The density was found in r²SCAN without spin–orbit coupling, in VASP, with plane waves to 500 eV on a 4×4×3 mesh. rVV10, which serves the forces, is left out.

VASP printed these iterations, with the energy, its change and the residuals:

```
       N       E                     dE             d eps       ncg     rms          rms(c)
DAV:   1    -0.597480565735E+03   -0.59748E+03   -0.94065E+00 19912   0.254E+01    0.609E+00
DAV:   2    -0.597364192755E+03    0.11637E+00   -0.11291E+00 21728   0.181E+01    0.423E+00
DAV:   3    -0.597371667513E+03   -0.74748E-02   -0.20381E-01 23856   0.475E+00    0.186E+00
DAV:   4    -0.597369898960E+03    0.17686E-02   -0.44136E-02 22832   0.343E+00    0.303E-01
DAV:   5    -0.597369990975E+03   -0.92015E-04   -0.94399E-03 21088   0.150E+00    0.178E-01
DAV:   6    -0.597370184899E+03   -0.19392E-03   -0.33396E-03 19296   0.734E-01    0.113E-01
DAV:   7    -0.597370192363E+03   -0.74643E-05   -0.11281E-03 13320   0.624E-01    0.534E-02
DAV:   8    -0.597370216626E+03   -0.24263E-04   -0.73190E-04 12464   0.239E-01    0.502E-02
DAV:   9    -0.597370217787E+03   -0.11613E-05   -0.91087E-05  9904   0.111E-01
   1 F= -.59737022E+03 E0= -.59737022E+03  d E =-.411984E-13
```

Transport needs the bands' slopes within a few kT of each edge, which a uniform mesh smooths over where a valley is narrow. So the levels were found on a 6×6×4 mesh. No band bends sharply enough near an edge to need a finer spacing there. The mesh has 76 distinct k-points. 4 valence and 8 conduction bands come within 1.2 eV of the edges, and BoltzTraP2 fitted each by a Fourier series that reaches 85 Å in real space. The density, the levels and the fit took 9219 s on 16 CPUs (AMD EPYC).

These are the levels in eV that VASP returned at those k-points, beginning with the nearest to either edge. V1 is the highest valence level and C1 the lowest conduction level.

| k | V3 | V2 | V1 | C1 | C2 | C3 |
| --- | --- | --- | --- | --- | --- | --- |
| (0, 0.5, 0.5) | 1.0149 | 1.0672 | 2.0049 | 4.1626 | 4.3635 | 4.7029 |
| (0.5, 0, 0) | 1.0011 | 1.2106 | 1.8719 | 4.1279 | 4.3716 | 4.6915 |
| (0, 0.5, 0.25) | 1.0149 | 1.0682 | 2.0042 | 4.1664 | 4.3672 | 4.6944 |
| (0, 0.5, 0) | 1.0150 | 1.0693 | 2.0036 | 4.1702 | 4.3711 | 4.6866 |
| (0.5, 0.167, 0) | 0.9808 | 1.1902 | 1.8881 | 4.1293 | 4.3774 | 4.6887 |
| (0.5, 0.167, −0.25) | 0.9800 | 1.1898 | 1.8885 | 4.1315 | 4.3754 | 4.6869 |
| (0.5, 0, 0.25) | 1.0002 | 1.2104 | 1.8723 | 4.1317 | 4.3701 | 4.6915 |
| (0.333, −0.167, 0.25) | 0.9521 | 1.1825 | 1.8591 | 4.1319 | 4.3582 | 4.6853 |
| (0.5, 0.333, 0) | 0.9549 | 1.1229 | 1.9155 | 4.1331 | 4.3893 | 4.6823 |
| (0.333, −0.167, 0) | 0.9499 | 1.1827 | 1.8588 | 4.1339 | 4.3599 | 4.6869 |
| (0.5, 0.167, 0.25) | 0.9799 | 1.1902 | 1.8883 | 4.1341 | 4.3756 | 4.6900 |
| (0.5, 0.333, −0.25) | 0.9535 | 1.1230 | 1.9157 | 4.1347 | 4.3864 | 4.6804 |
| (0.333, 0, 0.25) | 0.9865 | 1.2102 | 1.8595 | 4.1354 | 4.3539 | 4.6910 |
| (0.5, 0.5, 0) | 0.9859 | 1.0395 | 1.9272 | 4.1354 | 4.3954 | 4.6785 |
| (0.333, 0, 0) | 0.9843 | 1.2104 | 1.8589 | 4.1355 | 4.3552 | 4.6958 |
| (0.5, 0, 0.5) | 0.9992 | 1.2102 | 1.8728 | 4.1356 | 4.3685 | 4.6915 |
| (0.333, −0.333, 0.25) | 0.9647 | 1.0968 | 1.9013 | 4.1360 | 4.3747 | 4.6811 |
| (0.5, 0.167, 0.5) | 0.9791 | 1.1898 | 1.8887 | 4.1364 | 4.3734 | 4.6882 |
| (0.5, 0.333, 0.25) | 0.9549 | 1.1225 | 1.9156 | 4.1372 | 4.3865 | 4.6828 |
| (0.5, 0.5, 0.25) | 0.9854 | 1.0399 | 1.9274 | 4.1379 | 4.3921 | 4.6777 |
| (0.333, −0.333, 0) | 0.9642 | 1.0965 | 1.9010 | 4.1387 | 4.3768 | 4.6776 |
| (0.5, 0.333, 0.5) | 0.9535 | 1.1226 | 1.9159 | 4.1389 | 4.3835 | 4.6809 |
| (0.333, −0.167, 0.5) | 0.9511 | 1.1825 | 1.8590 | 4.1392 | 4.3527 | 4.6851 |
| (0.333, 0.167, 0) | 0.9974 | 1.1947 | 1.9048 | 4.1405 | 4.3684 | 4.6961 |
| (0.5, 0.5, 0.5) | 0.9849 | 1.0403 | 1.9277 | 4.1405 | 4.3888 | 4.6771 |
| (0.333, −0.167, −0.25) | 0.9488 | 1.1827 | 1.8587 | 4.1412 | 4.3544 | 4.6866 |
| (0.333, 0.167, 0.25) | 0.9984 | 1.1947 | 1.9056 | 4.1413 | 4.3672 | 4.6953 |
| (0.333, 0, 0.5) | 0.9846 | 1.2100 | 1.8597 | 4.1415 | 4.3492 | 4.6927 |
| (0.333, 0, −0.25) | 0.9823 | 1.2102 | 1.8590 | 4.1416 | 4.3506 | 4.6974 |
| (0.333, 0.5, 0.25) | 0.9839 | 1.0594 | 1.9478 | 4.1418 | 4.3871 | 4.6828 |
| (0.333, −0.333, 0.5) | 0.9652 | 1.0964 | 1.9014 | 4.1418 | 4.3696 | 4.6801 |
| (0.333, 0.5, 0) | 0.9831 | 1.0598 | 1.9474 | 4.1435 | 4.3891 | 4.6778 |
| (0.333, 0.333, 0.25) | 0.9740 | 1.1454 | 1.9517 | 4.1437 | 4.3838 | 4.6909 |
| (0.333, 0.333, 0) | 0.9730 | 1.1458 | 1.9513 | 4.1438 | 4.3854 | 4.6874 |
| (0.333, 0.167, −0.25) | 0.9955 | 1.1940 | 1.9053 | 4.1439 | 4.3648 | 4.6953 |
| (0.333, −0.333, −0.25) | 0.9647 | 1.0961 | 1.9012 | 4.1445 | 4.3716 | 4.6763 |
| (0.333, 0.167, 0.5) | 0.9966 | 1.1940 | 1.9060 | 4.1447 | 4.3636 | 4.6949 |
| (0.333, 0.5, 0.5) | 0.9826 | 1.0600 | 1.9481 | 4.1451 | 4.3831 | 4.6820 |
| (0.333, 0.333, 0.5) | 0.9721 | 1.1450 | 1.9521 | 4.1458 | 4.3805 | 4.6893 |
| (0.333, 0.333, −0.25) | 0.9710 | 1.1453 | 1.9517 | 4.1458 | 4.3821 | 4.6859 |
| (0.167, 0.5, 0.5) | 0.9963 | 1.0728 | 1.9866 | 4.1561 | 4.3705 | 4.6947 |
| (0.167, 0.5, 0.25) | 0.9972 | 1.0728 | 1.9861 | 4.1562 | 4.3743 | 4.6915 |
| (0.167, 0.5, −0.25) | 0.9959 | 1.0737 | 1.9861 | 4.1608 | 4.3729 | 4.6837 |
| (0.333, 0.5, −0.25) | 0.9819 | 1.0603 | 1.9478 | 4.1467 | 4.3851 | 4.6769 |
| (0.167, 0.5, 0) | 0.9969 | 1.0737 | 1.9856 | 4.1610 | 4.3769 | 4.6808 |
| (0.167, −0.167, 0.25) | 0.9432 | 1.1819 | 1.8493 | 4.1493 | 4.3212 | 4.6685 |
| (0.167, −0.333, 0.25) | 0.9864 | 1.0933 | 1.9235 | 4.1524 | 4.3528 | 4.6779 |
| (0.167, 0, 0.25) | 0.9524 | 1.2141 | 1.8351 | 4.1543 | 4.3081 | 4.6626 |
| (0.167, −0.333, 0.5) | 0.9878 | 1.0932 | 1.9240 | 4.1546 | 4.3476 | 4.6791 |
| (0.167, −0.167, 0.5) | 0.9448 | 1.1818 | 1.8494 | 4.1547 | 4.3135 | 4.6644 |
| (0.167, −0.167, 0) | 0.9406 | 1.1819 | 1.8490 | 4.1563 | 4.3214 | 4.6640 |
| (0.167, 0, 0) | 0.9482 | 1.2143 | 1.8345 | 4.1587 | 4.3092 | 4.6745 |
| (0.167, 0.333, 0.5) | 0.9867 | 1.1387 | 1.9719 | 4.1587 | 4.3605 | 4.6997 |
| (0.167, −0.333, 0) | 0.9863 | 1.0932 | 1.9231 | 4.1590 | 4.3540 | 4.6651 |
| (0.167, 0.333, 0.25) | 0.9881 | 1.1396 | 1.9713 | 4.1594 | 4.3648 | 4.6994 |
| (0.167, 0, 0.5) | 0.9525 | 1.2141 | 1.8351 | 4.1595 | 4.2999 | 4.6617 |
| (0.167, 0.167, 0.25) | 0.9831 | 1.1889 | 1.8945 | 4.1606 | 4.3300 | 4.6738 |
| (0.167, 0.333, −0.25) | 0.9855 | 1.1387 | 1.9712 | 4.1615 | 4.3630 | 4.6965 |
| (0.167, −0.333, −0.25) | 0.9877 | 1.0931 | 1.9236 | 4.1614 | 4.3487 | 4.6660 |
| (0.167, 0.167, 0.5) | 0.9819 | 1.1883 | 1.8950 | 4.1619 | 4.3241 | 4.6805 |
| (0.167, −0.167, −0.25) | 0.9422 | 1.1818 | 1.8491 | 4.1619 | 4.3133 | 4.6596 |
| (0.167, 0.333, 0) | 0.9869 | 1.1397 | 1.9706 | 4.1624 | 4.3675 | 4.6969 |
| (0.167, 0.167, 0) | 0.9802 | 1.1889 | 1.8935 | 4.1629 | 4.3324 | 4.6897 |
| (0.167, 0, −0.25) | 0.9484 | 1.2143 | 1.8345 | 4.1641 | 4.3009 | 4.6730 |
| (0.167, 0.167, −0.25) | 0.9791 | 1.1883 | 1.8940 | 4.1643 | 4.3265 | 4.6940 |
| (0, 0.333, 0.5) | 0.9931 | 1.1130 | 1.9582 | 4.1653 | 4.3407 | 4.6847 |
| (0, 0.333, −0.25) | 0.9917 | 1.1129 | 1.9574 | 4.1676 | 4.3443 | 4.6832 |
| (0, 0.333, 0.25) | 0.9937 | 1.1139 | 1.9576 | 4.1706 | 4.3440 | 4.6712 |
| (0, 0.167, 0.5) | 0.9568 | 1.1832 | 1.8680 | 4.1720 | 4.2917 | 4.6519 |
| (0, 0.167, −0.25) | 0.9535 | 1.1834 | 1.8673 | 4.1728 | 4.2962 | 4.6599 |
| (0, 0.333, 0) | 0.9923 | 1.1137 | 1.9568 | 4.1730 | 4.3477 | 4.6700 |
| (0, 0, 0.5) | 0.9399 | 1.2165 | 1.8235 | 4.1765 | 4.2650 | 4.6377 |
| (0, 0.167, 0.25) | 0.9562 | 1.1833 | 1.8677 | 4.1775 | 4.2936 | 4.6429 |
| (0, 0.167, 0) | 0.9529 | 1.1835 | 1.8671 | 4.1785 | 4.2982 | 4.6506 |
| (0, 0, 0.25) | 0.9371 | 1.2166 | 1.8233 | 4.1788 | 4.2687 | 4.6412 |
| (0, 0, 0) | 0.9342 | 1.2167 | 1.8231 | 4.1813 | 4.2722 | 4.6454 |

BoltzTraP2 returned 2.0048 eV for the valence band's top and 4.1278 eV for the conduction band's bottom. Their difference is a gap of 2.123 eV, against 2.184 eV in the run that relaxed the cell, which had rVV10 and other settings. A semilocal gap is too narrow, and a hybrid functional widens it by mixing in exact exchange. In separate runs in our DFT code, the dielectric-dependent hybrid of r²SCAN made this state's gap 3.032 eV wider than r²SCAN did, so for transport the two sides were moved that much further apart. That matters only for carriers that heat excites across it, and leaves the masses as they are.

A series can swing between its points, so 40 further k-points beside the edges were calculated and kept out of the fit:

| k | V1 calculated | V1 fitted | C1 calculated | C1 fitted |
| --- | --- | --- | --- | --- |
| (0.005, 0.488, −0.011) | 2.0034 | 2.0034 | 4.1702 | 4.1702 |
| (−0.026, 0.491, 0.028) | 2.0027 | 2.0027 | 4.1700 | 4.1700 |
| (−0.016, −0.468, −0.071) | 2.0022 | 2.0022 | 4.1699 | 4.1699 |
| (−0.068, −0.441, 0.057) | 1.9990 | 1.9990 | 4.1689 | 4.1688 |
| (0.005, 0.488, 0.239) | 2.0039 | 2.0040 | 4.1667 | 4.1667 |
| (−0.026, 0.491, 0.278) | 2.0034 | 2.0034 | 4.1660 | 4.1660 |
| (−0.016, −0.468, 0.179) | 2.0025 | 2.0025 | 4.1680 | 4.1680 |
| (−0.068, −0.441, 0.307) | 1.9998 | 1.9998 | 4.1646 | 4.1647 |
| (0.005, 0.488, 0.489) | 2.0047 | 2.0047 | 4.1626 | 4.1626 |
| (−0.026, 0.491, −0.472) | 2.0039 | 2.0040 | 4.1624 | 4.1624 |
| (−0.016, −0.468, 0.429) | 2.0034 | 2.0034 | 4.1630 | 4.1630 |
| (−0.068, −0.441, −0.443) | 2.0002 | 2.0002 | 4.1620 | 4.1620 |
| (0.171, 0.488, −0.011) | 1.9865 | 1.9866 | 4.1607 | 4.1608 |
| (0.14, 0.491, 0.028) | 1.9918 | 1.9918 | 4.1631 | 4.1631 |
| (0.15, −0.468, −0.071) | 1.9818 | 1.9819 | 4.1631 | 4.1632 |
| (0.099, −0.441, 0.057) | 1.9842 | 1.9842 | 4.1658 | 4.1659 |
| (0.171, 0.488, 0.489) | 1.9875 | 1.9876 | 4.1558 | 4.1558 |
| (0.14, 0.491, −0.472) | 1.9928 | 1.9928 | 4.1582 | 4.1583 |
| (0.15, −0.468, 0.429) | 1.9828 | 1.9828 | 4.1561 | 4.1561 |
| (0.099, −0.441, −0.443) | 1.9854 | 1.9853 | 4.1609 | 4.1609 |
| (0.338, −0.178, 0.239) | 1.8617 | 1.8617 | 4.1316 | 4.1316 |
| (0.307, −0.175, 0.278) | 1.8572 | 1.8572 | 4.1339 | 4.1337 |
| (0.317, −0.135, 0.179) | 1.8526 | 1.8526 | 4.1322 | 4.1322 |
| (0.265, −0.108, 0.307) | 1.8433 | 1.8433 | 4.1383 | 4.1382 |
| (−0.495, −0.012, −0.011) | 1.8720 | 1.8721 | 4.1280 | 4.1279 |
| (0.474, −0.009, 0.028) | 1.8713 | 1.8714 | 4.1280 | 4.1280 |
| (0.484, 0.032, −0.071) | 1.8730 | 1.8731 | 4.1285 | 4.1285 |
| (0.432, 0.059, 0.057) | 1.8764 | 1.8764 | 4.1300 | 4.1300 |
| (−0.495, −0.012, 0.239) | 1.8725 | 1.8724 | 4.1314 | 4.1314 |
| (0.474, −0.009, 0.278) | 1.8719 | 1.8719 | 4.1319 | 4.1319 |
| (0.484, 0.032, 0.179) | 1.8733 | 1.8733 | 4.1302 | 4.1302 |
| (0.432, 0.059, 0.307) | 1.8771 | 1.8771 | 4.1342 | 4.1341 |
| (−0.495, 0.155, −0.011) | 1.8854 | 1.8854 | 4.1289 | 4.1289 |
| (0.474, 0.158, 0.028) | 1.8907 | 1.8907 | 4.1301 | 4.1301 |
| (0.484, 0.199, −0.071) | 1.8966 | 1.8966 | 4.1303 | 4.1302 |
| (0.432, 0.226, 0.057) | 1.9114 | 1.9113 | 4.1338 | 4.1338 |
| (−0.495, 0.155, −0.261) | 1.8858 | 1.8858 | 4.1315 | 4.1315 |
| (0.474, 0.158, −0.222) | 1.8910 | 1.8911 | 4.1320 | 4.1320 |
| (0.484, 0.199, −0.321) | 1.8970 | 1.8970 | 4.1342 | 4.1341 |
| (0.432, 0.226, −0.193) | 1.9116 | 1.9116 | 4.1351 | 4.1351 |

Over all the bands, weighted by how near each level is to its edge, the root mean square miss is 0.1 meV. The series doesn't overshoot the calculated edges.

### Valleys and band edges

A valley is a minimum of a band's distance from the gap. Minima with a barrier of under 15 meV between them count as one valley, which is placed at a point of symmetry if it holds one, and its depth is that of its lowest point. These lie within 0.3 eV of their edge. Copies are those that symmetry makes, less any that are joined in that way, and more copies or bands hold more carriers at the same energy.

| Carriers | k | Depth (eV) | Copies | Bands |
| --- | --- | --- | --- | --- |
| holes | (0, 0.5, 0.5) | 0.000 | 1 | 1 |
| electrons | (0.5, 0, 0) | 0.000 | 1 | 1 |
| electrons | (0, 0, 0.5) | 0.137 | 1 | 1 |

The highest valence band is 0.18 eV wide among the calculated points, and the lowest conduction band 0.05 eV.

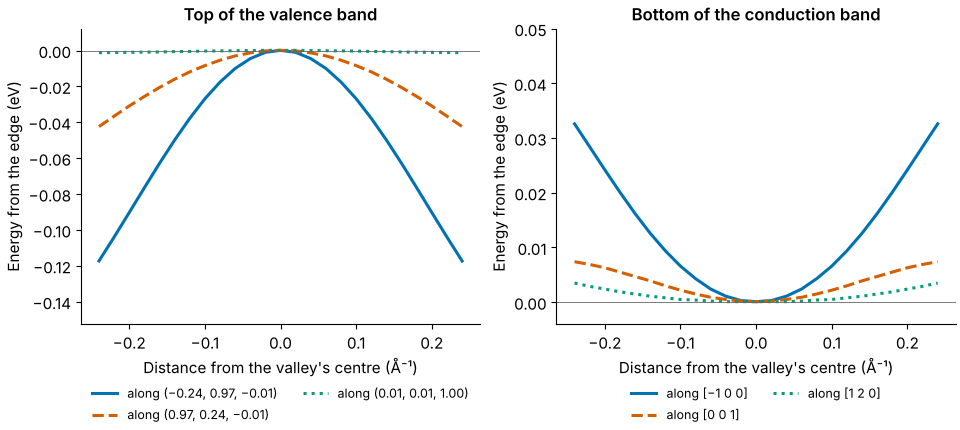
The interpolated bands of Cs2KZn6H12Au3N6O30 (S22) near each edge, in r²SCAN, along the three principal axes of that side's conductivity. Thick lines are the band at the edge, and thin ones any of the next three that come into view. The two panels have their own scales.

The band at the holes' edge, in eV from that edge, through k = (0, 0.5, 0.5):

| Distance (Å⁻¹) | Along (−0.24, 0.97, −0.01) | Along (0.97, 0.24, −0.01) | Along (0.01, 0.01, 1.00) |
| --- | --- | --- | --- |
| −0.24 | −0.1173 | −0.0424 | −0.0012 |
| −0.22 | −0.1040 | −0.0366 | −0.0011 |
| −0.20 | −0.0903 | −0.0309 | −0.0010 |
| −0.18 | −0.0765 | −0.0256 | −0.0009 |
| −0.16 | −0.0629 | −0.0206 | −0.0008 |
| −0.14 | −0.0499 | −0.0160 | −0.0006 |
| −0.12 | −0.0378 | −0.0119 | −0.0005 |
| −0.10 | −0.0269 | −0.0084 | −0.0003 |
| −0.08 | −0.0176 | −0.0054 | −0.0002 |
| −0.06 | −0.0100 | −0.0030 | −0.0001 |
| −0.04 | −0.0045 | −0.0013 | 0.0000 |
| −0.02 | −0.0010 | −0.0002 | 0.0001 |
| 0.00 | 0.0001 | 0.0001 | 0.0001 |
| 0.02 | −0.0010 | −0.0002 | 0.0001 |
| 0.04 | −0.0045 | −0.0013 | 0.0000 |
| 0.06 | −0.0100 | −0.0030 | −0.0001 |
| 0.08 | −0.0176 | −0.0054 | −0.0002 |
| 0.10 | −0.0269 | −0.0084 | −0.0003 |
| 0.12 | −0.0378 | −0.0119 | −0.0005 |
| 0.14 | −0.0499 | −0.0160 | −0.0006 |
| 0.16 | −0.0629 | −0.0206 | −0.0008 |
| 0.18 | −0.0765 | −0.0256 | −0.0009 |
| 0.20 | −0.0903 | −0.0309 | −0.0010 |
| 0.22 | −0.1040 | −0.0366 | −0.0011 |
| 0.24 | −0.1173 | −0.0424 | −0.0012 |

Its rise is its mean move away from the gap at ±0.04 Å⁻¹, and a parabola has m/mₑ = 3.81 eV Å² × k² over that rise. These masses are the fitted series' at this one point, and the next section's average over all the warm carriers.

| Along | Rise (meV) | Mass (mₑ) |
| --- | --- | --- |
| (−0.24, 0.97, −0.01) | 4.60 | 1.3 |
| (0.97, 0.24, −0.01) | 1.40 | 4.4 |
| (0.01, 0.01, 1.00) | 0.10 | flat |

The band at the electrons' edge, in eV from that edge, through k = (0.5, 0, 0):

| Distance (Å⁻¹) | Along [−1 0 0] | Along [0 0 1] | Along [1 2 0] |
| --- | --- | --- | --- |
| −0.24 | 0.0326 | 0.0074 | 0.0035 |
| −0.22 | 0.0284 | 0.0069 | 0.0029 |
| −0.20 | 0.0242 | 0.0063 | 0.0024 |
| −0.18 | 0.0201 | 0.0055 | 0.0019 |
| −0.16 | 0.0162 | 0.0047 | 0.0015 |
| −0.14 | 0.0126 | 0.0039 | 0.0011 |
| −0.12 | 0.0094 | 0.0030 | 0.0008 |
| −0.10 | 0.0066 | 0.0022 | 0.0005 |
| −0.08 | 0.0043 | 0.0015 | 0.0004 |
| −0.06 | 0.0024 | 0.0009 | 0.0002 |
| −0.04 | 0.0011 | 0.0005 | 0.0001 |
| −0.02 | 0.0003 | 0.0002 | 0.0001 |
| 0.00 | 0.0001 | 0.0001 | 0.0001 |
| 0.02 | 0.0003 | 0.0002 | 0.0001 |
| 0.04 | 0.0011 | 0.0005 | 0.0001 |
| 0.06 | 0.0024 | 0.0009 | 0.0002 |
| 0.08 | 0.0043 | 0.0015 | 0.0004 |
| 0.10 | 0.0066 | 0.0022 | 0.0005 |
| 0.12 | 0.0094 | 0.0030 | 0.0008 |
| 0.14 | 0.0126 | 0.0039 | 0.0011 |
| 0.16 | 0.0162 | 0.0047 | 0.0015 |
| 0.18 | 0.0201 | 0.0055 | 0.0019 |
| 0.20 | 0.0242 | 0.0063 | 0.0024 |
| 0.22 | 0.0284 | 0.0069 | 0.0029 |
| 0.24 | 0.0326 | 0.0074 | 0.0035 |

Its rises and masses are found in the same way.

| Along | Rise (meV) | Mass (mₑ) |
| --- | --- | --- |
| [−1 0 0] | 1.00 | 6.1 |
| [0 0 1] | 0.40 | 15 |
| [1 2 0] | 0.00 | flat |

### Effective masses

The mass that counts for conduction averages over every valley and band that the carriers occupy. With one time τ between collisions, σ = ne²τ/m, so the calculated σ/τ and n give the tensor 1/m without any knowledge of τ.

For holes at 300 K, BoltzTraP2 returned these densities and conductivities, with σ/τ in 10¹⁶ S/(m s):

| Fermi level into the band (eV) | Holes per cm³ | xx | xy | xz | yy | yz | zz |
| --- | --- | --- | --- | --- | --- | --- | --- |
| −0.260 | 1.17×10¹⁶ | 0.0052 | −0.0030 | 0.0000 | 0.0166 | −0.0001 | 0.0000 |
| −0.240 | 2.53×10¹⁶ | 0.0112 | −0.0066 | 0.0000 | 0.0360 | −0.0002 | 0.0000 |
| −0.220 | 5.48×10¹⁶ | 0.0242 | −0.0143 | −0.0001 | 0.0780 | −0.0005 | 0.0000 |
| −0.200 | 1.19×10¹⁷ | 0.0525 | −0.0310 | −0.0001 | 0.1690 | −0.0010 | 0.0000 |
| −0.180 | 2.57×10¹⁷ | 0.1137 | −0.0671 | −0.0003 | 0.3662 | −0.0022 | 0.0001 |
| −0.160 | 5.58×10¹⁷ | 0.2463 | −0.1454 | −0.0006 | 0.7932 | −0.0048 | 0.0002 |
| −0.140 | 1.21×10¹⁸ | 0.5331 | −0.3149 | −0.0013 | 1.7172 | −0.0103 | 0.0005 |
| −0.120 | 2.61×10¹⁸ | 1.1523 | −0.6811 | −0.0028 | 3.7118 | −0.0223 | 0.0010 |
| −0.100 | 5.64×10¹⁸ | 2.4822 | −1.4691 | −0.0060 | 7.9971 | −0.0480 | 0.0021 |
| −0.080 | 1.21×10¹⁹ | 5.3088 | −3.1514 | −0.0127 | 17.1112 | −0.1025 | 0.0045 |
| −0.060 | 2.56×10¹⁹ | 11.1876 | −6.6822 | −0.0265 | 36.0909 | −0.2160 | 0.0093 |
| −0.040 | 5.32×10¹⁹ | 22.8925 | −13.8482 | −0.0529 | 73.9855 | −0.4417 | 0.0184 |

Between those rows, the 1.0×10¹⁷ holes per cm³ of a net doping of 10¹⁷ have this σ/τ, in the same unit:

```
    0.044159    -0.026072    -0.000107
   -0.026072     0.142222    -0.000853
   -0.000107    -0.000853     0.000038
```

Dividing by ne²/mₑ = 0.2818, also in that unit, gives 1/m in 1/mₑ:

```
    0.15671    -0.09252    -0.00038
   -0.09252     0.50470    -0.00303
   -0.00038    -0.00303     0.00013
```

Its principal masses are 1.9 along (−0.24, 0.97, −0.01), 7.5 along (0.97, 0.24, −0.01) and over 30 along (0.01, 0.01, 1.00). The conductivity mass of grains side by side is their harmonic mean, 4.53 mₑ. The Fermi level lies 0.204 eV from the edge, inside the gap, where one parabolic band of free electrons would hold 9.22×10¹⁵ per cm³. The density-of-states mass is therefore (1.00×10¹⁷/9.22×10¹⁵)^(2/3) = 4.90 mₑ.

With four different tenths of the k-points left out of the fit, though never the two at the edges, the conductivity mass is 4.538, 4.543, 4.553 and 4.534. Its largest change, 0.018 mₑ, is taken as the error from the sampling.

For electrons at 300 K, BoltzTraP2 returned these densities and conductivities, with σ/τ in 10¹⁶ S/(m s):

| Fermi level into the band (eV) | Electrons per cm³ | xx | xy | xz | yy | yz | zz |
| --- | --- | --- | --- | --- | --- | --- | --- |
| −0.300 | 1.14×10¹⁶ | 0.0019 | −0.0001 | 0.0000 | 0.0001 | 0.0000 | 0.0002 |
| −0.280 | 2.46×10¹⁶ | 0.0042 | −0.0003 | 0.0001 | 0.0002 | 0.0000 | 0.0003 |
| −0.260 | 5.34×10¹⁶ | 0.0091 | −0.0007 | 0.0002 | 0.0005 | −0.0001 | 0.0007 |
| −0.240 | 1.16×10¹⁷ | 0.0197 | −0.0015 | 0.0005 | 0.0010 | −0.0001 | 0.0016 |
| −0.220 | 2.51×10¹⁷ | 0.0428 | −0.0031 | 0.0011 | 0.0023 | −0.0003 | 0.0035 |
| −0.200 | 5.43×10¹⁷ | 0.0927 | −0.0068 | 0.0024 | 0.0049 | −0.0005 | 0.0076 |
| −0.180 | 1.18×10¹⁸ | 0.2009 | −0.0148 | 0.0052 | 0.0107 | −0.0012 | 0.0165 |
| −0.160 | 2.55×10¹⁸ | 0.4351 | −0.0320 | 0.0112 | 0.0231 | −0.0026 | 0.0358 |
| −0.140 | 5.52×10¹⁸ | 0.9410 | −0.0691 | 0.0242 | 0.0499 | −0.0055 | 0.0773 |
| −0.120 | 1.19×10¹⁹ | 2.0304 | −0.1490 | 0.0521 | 0.1077 | −0.0120 | 0.1666 |
| −0.100 | 2.57×10¹⁹ | 4.3576 | −0.3193 | 0.1116 | 0.2307 | −0.0256 | 0.3566 |
| −0.080 | 5.50×10¹⁹ | 9.2463 | −0.6753 | 0.2353 | 0.4877 | −0.0541 | 0.7524 |

Between those rows, the 1.0×10¹⁷ electrons per cm³ of a net doping of 10¹⁷ have this σ/τ, in the same unit:

```
    0.017064    -0.001254     0.000439
   -0.001254     0.000906    -0.000101
    0.000439    -0.000101     0.001403
```

Dividing by ne²/mₑ = 0.2818, also in that unit, gives 1/m in 1/mₑ:

```
    0.06056    -0.00445     0.00156
   -0.00445     0.00322    -0.00036
    0.00156    -0.00036     0.00498
```

Its principal masses are 16 along [1 0 0], over 30 along [0 0 1] and over 30 along [1 2 0]. The conductivity mass of grains side by side is their harmonic mean, 43.6 mₑ, which says only that the band is flat and its carriers are localised. The Fermi level lies 0.244 eV from the edge, inside the gap, where one parabolic band of free electrons would hold 2.02×10¹⁵ per cm³. The density-of-states mass is therefore (1.00×10¹⁷/2.02×10¹⁵)^(2/3) = 13.5 mₑ.

With four different tenths of the k-points left out of the fit, though never the two at the edges, the conductivity mass is 43.39, 43.56, 43.72 and 43.62. Its largest change, 0.24 mₑ, is taken as the error from the sampling. BoltzTraP2's four fits and sums, for both carriers, took 8 s on 4 CPUs (AMD EPYC).

Hotter carriers reach further from the edge, where a band is no longer a parabola and other valleys begin:

| Carriers | T (K) | Lightest | Middle | Heaviest | Conductivity mass | Density-of-states mass |
| --- | --- | --- | --- | --- | --- | --- |
| holes | 300 | 1.89 | 7.48 | over 30 | 4.53 | 4.90 |
| holes | 600 | 2.93 | 13.4 | over 30 | 7.22 | 4.23 |
| holes | 900 | 4.15 | 20.3 | over 30 | 10.3 | 3.68 |
| electrons | 300 | 16.4 | over 30 | over 30 | over 30 | 13.5 |
| electrons | 600 | 27.3 | over 30 | over 30 | over 30 | 8.68 |
| electrons | 900 | over 30 | over 30 | over 30 | over 30 | 6.55 |

### The undoped crystal

A band holds carriers as N = 2(m kT/2πħ²)^(3/2) levels at its edge would, with m the density-of-states mass above. Heat then excites nᵢ = √(N_c N_v) exp(−E_g/2kT) of each kind. The gap is 2.123 + 3.032 = 5.155 eV, with the correction from the dielectric-dependent hybrid of r²SCAN, and is kept at its value for atoms at rest. Hybrids differ in how much exact exchange they mix in, and so in the gap. In the calculation of this polymorph's optics, HSE06 widens it by 3.197 − 2.169 = 1.028 eV. That would multiply nᵢ at 300 K by exp((3.032 − 1.028) eV/2kT), which is about 6.8×10¹⁶, and shows how uncertain nᵢ is.

| T (K) | N_c (per cm³) | N_v (per cm³) | E_g/2kT | nᵢ (per cm³) | Fermi level above the valence top (eV) |
| --- | --- | --- | --- | --- | --- |
| 300 | 1.24×10²¹ | 2.72×10²⁰ | 99.70 | 2.91×10⁻²³ | 2.558 |
| 600 | 1.81×10²¹ | 6.18×10²⁰ | 49.85 | 0.237 | 2.550 |
| 900 | 2.18×10²¹ | 9.22×10²⁰ | 33.23 | 5.23×10⁶ | 2.544 |

### Limits

A mass's error bar is its largest change when a tenth of the k-points is left out of the fit. That covers the sampling alone, and not the functional or the model. Spin–orbit coupling is left out of S22, though heavy elements make up much of a band edge in the run that relaxed the cell, so that side's mass is uncertain. No Boltzmann mobility is given for holes. The holes' conductivity mass is over 3 electron masses, so they would go only about an atomic spacing between collisions, and band transport doesn't describe them. No Boltzmann mobility is given for electrons. The electrons' conductivity mass is over 3 electron masses, so they would go only about an atomic spacing between collisions, and band transport doesn't describe them. Whether the crystal can be doped is a question for its defects.

## Thermoelectric transport in Cs2KZn6H12Au3N6O30 (S22)

The bands are VASP's, in r²SCAN, with a Hubbard U where the polymorph has one.

The values are those of state S22, which stands for the polymorph. The bands, and any rates of scattering, are those of the calculation of the carriers.

### From the bands alone

The Seebeck coefficient S is the mean entropy that a carrier takes with it, over its charge. It depends on how the time between collisions changes with energy, and not on its size, so with few carriers, all of one kind, the bands nearly settle it. Rigid bands are filled to each doping. Two simple models show how much it hangs on the scattering: one time for all carriers, and a rate in proportion to the density of states, as sound waves give. σ/τ is the conductivity for each second of that one time. A mean S is tr(σS)/tr σ, in which each direction counts by its conductivity, so off-diagonal terms can put it outside the three entries shown. The second model's rate can turn the sign of S, which is that model's doing and no prediction. Where heat excites about as many carriers as the doping gives, electrons and holes cancel in S, which then hangs on the gap and on the ratio of their times.

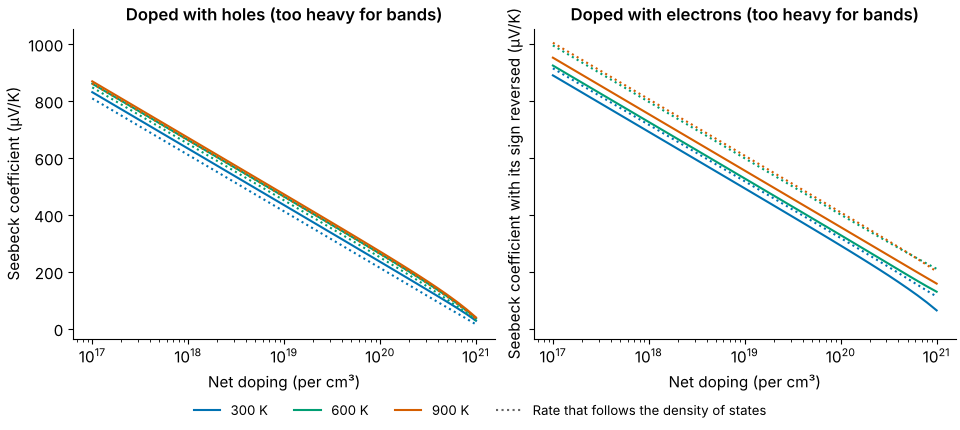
The Seebeck coefficient of Cs2KZn6H12Au3N6O30 (S22) from its bands alone, for grains side by side. Solid lines give every carrier the same time between collisions, and dotted ones a rate of scattering in proportion to the density of states. Where the carriers are too heavy for bands, the values are only formal.

With holes, which are too heavy for band transport, so that these are formal values, BoltzTraP2's sums give the following, with S in μV/K:

| T (K) | Net doping per cm³ | Fermi level into the band (eV) | S xx | S yy | S zz | Mean S | Mean S in the second model | σ/τ (S/(m s)) |
| --- | --- | --- | --- | --- | --- | --- | --- | --- |
| 300 | 10¹⁷ | −0.204 | +822 | +829 | +769 | +831 | +809 | 6.21×10¹⁴ |
| 300 | 3×10¹⁷ | −0.176 | +728 | +734 | +674 | +736 | +714 | 1.86×10¹⁵ |
| 300 | 10¹⁸ | −0.145 | +624 | +630 | +570 | +632 | +610 | 6.21×10¹⁵ |
| 300 | 3×10¹⁸ | −0.116 | +529 | +535 | +476 | +538 | +516 | 1.86×10¹⁶ |
| 300 | 10¹⁹ | −0.085 | +425 | +432 | +372 | +434 | +412 | 6.19×10¹⁶ |
| 300 | 3×10¹⁹ | −0.056 | +330 | +337 | +278 | +339 | +317 | 1.84×10¹⁷ |
| 300 | 10²⁰ | −0.022 | +226 | +232 | +176 | +235 | +213 | 5.95×10¹⁷ |
| 300 | 3×10²⁰ | +0.015 | +128 | +136 | +88 | +139 | +118 | 1.62×10¹⁸ |
| 300 | 10²¹ | +0.076 | +12 | +24 | +7 | +28 | +15 | 3.60×10¹⁸ |
| 600 | 10¹⁷ | −0.451 | +852 | +859 | +828 | +861 | +848 | 3.90×10¹⁴ |
| 600 | 3×10¹⁷ | −0.394 | +758 | +764 | +733 | +766 | +753 | 1.17×10¹⁵ |
| 600 | 10¹⁸ | −0.332 | +654 | +660 | +630 | +662 | +649 | 3.90×10¹⁵ |
| 600 | 3×10¹⁸ | −0.275 | +559 | +565 | +535 | +567 | +554 | 1.17×10¹⁶ |
| 600 | 10¹⁹ | −0.213 | +455 | +462 | +431 | +464 | +451 | 3.88×10¹⁶ |
| 600 | 3×10¹⁹ | −0.155 | +360 | +366 | +336 | +368 | +355 | 1.16×10¹⁷ |
| 600 | 10²⁰ | −0.090 | +254 | +261 | +232 | +263 | +250 | 3.74×10¹⁷ |
| 600 | 3×10²⁰ | −0.026 | +154 | +161 | +136 | +163 | +151 | 1.02×10¹⁸ |
| 600 | 10²¹ | +0.066 | +27 | +35 | +20 | +36 | +28 | 2.32×10¹⁸ |
| 900 | 10¹⁷ | −0.708 | +862 | +868 | +849 | +869 | +861 | 2.73×10¹⁴ |
| 900 | 3×10¹⁷ | −0.623 | +768 | +773 | +755 | +774 | +766 | 8.18×10¹⁴ |
| 900 | 10¹⁸ | −0.529 | +664 | +669 | +651 | +670 | +662 | 2.72×10¹⁵ |
| 900 | 3×10¹⁸ | −0.444 | +569 | +574 | +556 | +576 | +568 | 8.17×10¹⁵ |
| 900 | 10¹⁹ | −0.350 | +465 | +470 | +452 | +472 | +464 | 2.71×10¹⁶ |
| 900 | 3×10¹⁹ | −0.264 | +370 | +375 | +357 | +377 | +368 | 8.08×10¹⁶ |
| 900 | 10²⁰ | −0.168 | +264 | +269 | +252 | +271 | +263 | 2.61×10¹⁷ |
| 900 | 3×10²⁰ | −0.074 | +163 | +169 | +153 | +170 | +163 | 7.18×10¹⁷ |
| 900 | 10²¹ | +0.054 | +33 | +38 | +28 | +39 | +34 | 1.64×10¹⁸ |

With four different tenths of the k-points left out of the fit, the mean S at 300 K and 10¹⁹ holes per cm³ is +433.8, +434.0, +434.2 and +433.8.

With electrons, which are too heavy for band transport, so that these are formal values, BoltzTraP2's sums give the following, with S in μV/K:

| T (K) | Net doping per cm³ | Fermi level into the band (eV) | S xx | S yy | S zz | Mean S | Mean S in the second model | σ/τ (S/(m s)) |
| --- | --- | --- | --- | --- | --- | --- | --- | --- |
| 300 | 10¹⁷ | −0.244 | −892 | −904 | −869 | −890 | −915 | 6.46×10¹³ |
| 300 | 3×10¹⁷ | −0.215 | −797 | −809 | −775 | −795 | −820 | 1.94×10¹⁴ |
| 300 | 10¹⁸ | −0.184 | −693 | −705 | −671 | −691 | −716 | 6.46×10¹⁴ |
| 300 | 3×10¹⁸ | −0.156 | −599 | −611 | −576 | −597 | −621 | 1.94×10¹⁵ |
| 300 | 10¹⁹ | −0.125 | −495 | −507 | −472 | −493 | −518 | 6.44×10¹⁵ |
| 300 | 3×10¹⁹ | −0.096 | −399 | −412 | −377 | −398 | −423 | 1.92×10¹⁶ |
| 300 | 10²⁰ | −0.064 | −293 | −309 | −271 | −292 | −318 | 6.27×10¹⁶ |
| 300 | 3×10²⁰ | −0.033 | −192 | −215 | −171 | −191 | −221 | 1.77×10¹⁷ |
| 300 | 10²¹ | +0.009 | −62 | −128 | −43 | −64 | −113 | 4.49×10¹⁷ |
| 600 | 10¹⁷ | −0.507 | −912 | −1058 | −886 | −924 | −995 | 4.00×10¹³ |
| 600 | 3×10¹⁷ | −0.450 | −817 | −963 | −791 | −830 | −900 | 1.20×10¹⁴ |
| 600 | 10¹⁸ | −0.388 | −713 | −860 | −687 | −726 | −797 | 4.00×10¹⁴ |
| 600 | 3×10¹⁸ | −0.331 | −618 | −765 | −593 | −631 | −702 | 1.20×10¹⁵ |
| 600 | 10¹⁹ | −0.269 | −515 | −661 | −489 | −527 | −598 | 4.00×10¹⁵ |
| 600 | 3×10¹⁹ | −0.212 | −420 | −567 | −394 | −433 | −504 | 1.19×10¹⁶ |
| 600 | 10²⁰ | −0.148 | −315 | −465 | −288 | −328 | −401 | 3.91×10¹⁶ |
| 600 | 3×10²⁰ | −0.087 | −217 | −373 | −189 | −233 | −308 | 1.12×10¹⁷ |
| 600 | 10²¹ | −0.007 | −107 | −277 | −67 | −130 | −210 | 3.12×10¹⁷ |
| 900 | 10¹⁷ | −0.775 | −935 | −1051 | −903 | −952 | −1004 | 3.32×10¹³ |
| 900 | 3×10¹⁷ | −0.690 | −840 | −956 | −809 | −857 | −910 | 9.96×10¹³ |
| 900 | 10¹⁸ | −0.596 | −736 | −852 | −705 | −754 | −806 | 3.32×10¹⁴ |
| 900 | 3×10¹⁸ | −0.511 | −641 | −758 | −610 | −659 | −711 | 9.96×10¹⁴ |
| 900 | 10¹⁹ | −0.418 | −538 | −654 | −506 | −555 | −608 | 3.32×10¹⁵ |
| 900 | 3×10¹⁹ | −0.332 | −443 | −559 | −411 | −460 | −513 | 9.92×10¹⁵ |
| 900 | 10²⁰ | −0.237 | −339 | −454 | −307 | −357 | −409 | 3.27×10¹⁶ |
| 900 | 3×10²⁰ | −0.146 | −243 | −357 | −209 | −262 | −312 | 9.54×10¹⁶ |
| 900 | 10²¹ | −0.031 | −137 | −241 | −96 | −158 | −201 | 2.91×10¹⁷ |

With four different tenths of the k-points left out of the fit, the mean S at 300 K and 10¹⁹ electrons per cm³ is −492.4, −492.7, −492.8 and −491.8.

### Limits

The error bar on a Seebeck coefficient from the bands alone is its largest change when a tenth of the k-points is left out of the fit. That covers the sampling alone, and not the functional or the model. Spin–orbit coupling is left out of S22, though heavy elements make up much of a band edge in the run that relaxed the cell, so that side's mass is uncertain. No power factor is given for holes. The holes' conductivity mass is over 3 electron masses, so they would go only about an atomic spacing between collisions, and band transport doesn't describe them. No power factor is given for electrons. The electrons' conductivity mass is over 3 electron masses, so they would go only about an atomic spacing between collisions, and band transport doesn't describe them. The holes are so heavy that they may hop, and the Seebeck coefficient of a band then doesn't apply. The electrons are so heavy that they may hop, and the Seebeck coefficient of a band then doesn't apply. The bands are taken as rigid, and as they are at 0 K. Whether the crystal can be doped so far, or survives these temperatures, isn't decided here.
